# Simulated properties of K2TlAgHg2Sb6O18, polymorph F1 (part 5 of 5)

The nominal charges in K2TlAgHg2Sb6O18 are K +1, Tl +1, Ag +1, Hg +1, Sb +5 and O -2. A structure search gave the polymorphs and their orderings their names. “The learned potential” is the interatomic potential of that search. PET-MAD and PET-OMat are open learned potentials, and are named wherever they're used. These logs supplement a report on the compound, whose other calculations supply the inputs that aren't derived here.

F1-1, one ordering of polymorph F1, as relaxed in r²SCAN+rVV10 with no U, in fractional coordinates:
P1; a 7.378, b 10.383, c 12.744, α 114.0, β 106.7, γ 90.1
K 0.238 0.381 0.475
K 0.373 0.520 0.327
K 0.764 0.911 0.531
K 0.050 0.195 0.673
Tl 0.817 0.595 0.321
Tl 0.497 0.280 0.684
Ag 0.578 0.722 0.161
Ag 0.281 0.869 0.006
Hg 0.425 0.608 0.903
Hg 0.675 0.844 0.011
Hg 0.067 0.097 0.116
Hg 0.946 0.970 0.883
Sb 0.928 0.546 0.834
Sb 0.097 0.709 0.165
Sb 0.772 0.371 0.000
Sb 0.266 0.374 0.001
Sb 0.598 0.212 0.166
Sb 0.761 0.377 0.500
Sb 0.431 0.044 0.334
Sb 0.926 0.041 0.335
Sb 0.261 0.877 0.500
Sb 0.431 0.045 0.833
Sb 0.098 0.710 0.665
Sb 0.590 0.706 0.666
O 0.019 0.305 0.999
O 0.015 0.703 0.000
O 0.282 0.570 0.130
O 0.761 0.437 0.873
O 0.157 0.445 0.872
O 0.886 0.565 0.127
O 0.519 0.442 0.000
O 0.522 0.057 0.000
O 0.255 0.186 0.870
O 0.784 0.320 0.136
O 0.385 0.315 0.130
O 0.646 0.185 0.864
O 0.678 0.968 0.334
O 0.679 0.362 0.333
O 0.937 0.232 0.464
O 0.423 0.101 0.202
O 0.802 0.095 0.200
O 0.545 0.235 0.462
O 0.170 0.110 0.319
O 0.168 0.723 0.332
O 0.917 0.852 0.202
O 0.432 0.990 0.465
O 0.050 0.985 0.464
O 0.310 0.854 0.204
O 0.342 0.634 0.665
O 0.343 0.029 0.666
O 0.603 0.897 0.796
O 0.081 0.773 0.537
O 0.473 0.767 0.535
O 0.220 0.899 0.798
O 0.852 0.790 0.681
O 0.836 0.389 0.667
O 0.585 0.520 0.535
O 0.106 0.648 0.794
O 0.715 0.650 0.797
O 0.966 0.524 0.534
K has 6 O at 2.57–2.79 Å; Tl has 5 or 6 O at 2.52–3.00 Å (uncounted ones from 3.08); Ag has 6 O at 2.47–2.83 Å; Hg has 3 or 6 O at 2.38–2.91 Å (uncounted ones from 2.96); Sb has 6 O at 1.95–2.04 Å.
By those neighbours, the K polyhedra share corners with one another and form chains; no two Tl share an anion; the Ag polyhedra share corners with one another and form isolated groups; the Hg polyhedra share corners with one another and form isolated groups; the Sb polyhedra share corners with one another and form a three-dimensional network. All the bonds between cations and anions together form a three-dimensional network.

A calculation below may use another cell or other axes, or relax the structure again.

## Dopants and hydrogen in polymorph F1 of K₂TlAgHg₂Sb₆O₁₈

### The set-up

A dopant is useful if it takes a site as an ion of another charge, and leaves its spare electron or hole in a band. For each of the crystal's ions, the ion of one charge more or less that is nearest to it in tabulated radius, from a list of common dopants, was tried where one was near enough. Hydrogen, which gets into most crystals, was put between the sites.

The supercell of 120 atoms, the settings of VASP's r²SCAN+rVV10, the formation energy and the crystal's chemical potentials are those of the native point defects. There the perfect cell's energy was −1938.6861 eV, and HSE06's band edges gave E_v = 3.436 eV and a gap of 2.14 eV.

### The dopants' chemical potentials

Each dopant is as rich as it can be without forming its pure element, or one of a few of its binaries with the crystal's elements. Unlike the crystal's own competing phases, these keep their calculated energies. Its other compounds weren't calculated, and any that form first would raise its formation energy, so these values favour dissolving it. The transition levels don't depend on that. A substitute was tried ionised and neutral, and with one more carrier if the neutral one kept its first, since two carriers together can be cheaper than one.

VASP's last line for each pure dopant is this, with the cell that it's for.

```
Sr1     1 F= -.14837438E+02 E0= -.14833116E+02  d E =-.864406E-02
Ti3     1 F= -.38146896E+02 E0= -.38141711E+02  d E =-.103708E-01
W1      1 F= -.51384780E+02 E0= -.51384400E+02  d E =-.758999E-03
Ba2     1 F= -.52395586E+02 E0= -.52390781E+02  d E =-.961062E-02
N8      1 F= -.71353963E+02 E0= -.71353963E+02  d E =-.110970E-37
H2      1 F= -.68199768E+01 E0= -.68199768E+01  d E =-.303716E-40
```

So for each atom they have −14.8331 eV for Sr, −12.7139 eV for Ti, −51.3844 eV for W, −26.1954 eV for Ba, −8.9192 eV for N and −3.4100 eV for H.

For the binaries it printed these.

```
Sr1O1       1 F= -.26671684E+02 E0= -.26671684E+02  d E =-.159330E-17
Sr1O2       1 F= -.32811781E+02 E0= -.32811781E+02  d E =-.103857E-11
Ti2O4       1 F= -.68487435E+02 E0= -.68487435E+02  d E =-.803942E-52
Ti6O10      1 F= -.18584484E+03 E0= -.18582203E+03  d E =-.456077E-01  mag=     3.4111
Ti4O6       1 F= -.11733633E+03 E0= -.11733001E+03  d E =-.126399E-01
W4O12       1 F= -.31034371E+03 E0= -.31034371E+03  d E =-.831837E-52
W4O8        1 F= -.27681907E+03 E0= -.27681461E+03  d E =-.892640E-02
Ba1O1       1 F= -.37453934E+02 E0= -.37453934E+02  d E =-.368773E-23
Ba1O2       1 F= -.43996353E+02 E0= -.43996353E+02  d E =-.611384E-14
K2N6        1 F= -.66963519E+02 E0= -.66963519E+02  d E =-.483093E-30
K1H1        1 F= -.97213915E+01 E0= -.97213915E+01  d E =-.415489E-13
H8O4        1 F= -.62948290E+02 E0= -.62948290E+02  d E =-.252771E-42
```

A binary D_m X_n with a formation energy ΔH from the pure elements allows at most Δμ(D) = (ΔH − n Δμ(X))/m.

| Binary | ΔH (eV for its formula) | Most Δμ of the dopant, fixed by the rival phases (eV) |
|---|---|---|
| SrO | −6.16 | −4.72 |
| SrO₂ | −6.63 | −3.74 |
| TiO₂ | −10.18 | −7.29 |
| Ti₃O₅ | −26.39 | −6.39 |
| Ti₂O₃ | −16.21 | −5.94 |
| WO₃ | −9.17 | −4.84 |
| WO₂ | −6.47 | −3.58 |
| BaO | −5.58 | −4.14 |
| BaO₂ | −6.45 | −3.56 |
| KN₃ | −1.01 | 0.67 |
| KH | −0.60 | 2.41 |
| H₂O | −3.24 | −0.90 |

The lowest limit counts, and the pure element's is 0.

| Dopant | Δμ, fixed by the rival phases (eV) |
|---|---|
| Sr | −4.72, by SrO |
| Ti | −7.29, by TiO₂ |
| W | −4.84, by WO₃ |
| Ba | −4.14, by BaO |
| N | 0.00, by N |
| H | −0.90, by H₂O |

### Choosing each dopant's site

Each was first relaxed on every distinct site, neutral, in the potential PET-MAD, which returned these energies in eV. A star marks a relaxation that hadn't ended. An element's distinct sites are numbered, and so are the voids between the atoms, the widest first.

| Dopant | Sites |
|---|---|
| Sr-on-Hg substitute | Hg1 −722.529; Hg2 −722.462; Hg3 −722.475; Hg4 −722.474 |
| Ti-on-Sb substitute | Sb1 −722.907; Sb2 −722.781; Sb3 −722.821; Sb4 −722.884; Sb5 −722.926; Sb6 −722.810; Sb7 −722.893; Sb8 −722.986; Sb9 −722.787; Sb10 −722.820; Sb11 −722.874; Sb12 −722.851 |
| W-on-Sb substitute | Sb1 −727.118; Sb2 −726.973; Sb3 −727.190; Sb4 −727.178; Sb5 −727.069; Sb6 −727.101; Sb7 −726.917; Sb8 −726.912; Sb9 −727.109; Sb10 −727.159; Sb11 −727.043; Sb12 −727.109 |
| Ba-on-K substitute | K1 −719.134; K2 −719.267; K3 −719.161; K4 −719.247 |
| Sr-on-Ag substitute | Ag1 −719.864; Ag2 −719.715 |
| N-on-O substitute | O1 −714.701; O2 −714.877; O3 −714.534; O4 −714.528; O5 −714.895; O6 −714.461; O7 −714.886; O8 −714.952; O9 −714.392; O10 −714.755; O11 −714.461; O12 −714.649; O13 −714.563; O14 −714.169; O15 −714.091; O16 −714.851; O17 −715.139; O18 −714.211; O19 −714.888; O20 −714.263; O21 −714.933; O22 −714.187; O23 −713.990; O24 −714.854; O25 −714.583; O26 −714.093; O27 −714.892; O28 −714.264; O29 −714.037; O30 −714.834; O31 −714.811; O32 −714.283; O33 −713.948; O34 −714.903; O35 −714.920; O36 −714.256 |
| H interstitial | void 1 −718.000; void 2 −717.945; void 3 −718.042; void 4 −718.078; void 5 −717.333; void 6 −717.404; void 7 −717.396; void 8 −717.327 |

Together these 78 relaxations took 5 min of wall time on 60 CPU cores.

### The dopants, one by one

Each cell's orbitals, correction and error bar are found as for the native defects.

#### The Sr-on-Hg substitute, on site Hg1

##### Charge +1

VASP printed this energy after each step of the relaxation, in eV, and then these last iterations.

```
   1 F= -.19123288E+04 E0= -.19123288E+04  d E =-.341008E-22  mag=     0.9997
   1 F= -.19135295E+04 E0= -.19135295E+04  d E =-.191353E+04  mag=     1.0000
   2 F= -.19140421E+04 E0= -.19140421E+04  d E =-.191404E+04  mag=     1.0000
   3 F= -.19142436E+04 E0= -.19142436E+04  d E =-.191424E+04  mag=     0.9999
   4 F= -.19142610E+04 E0= -.19142610E+04  d E =-.191426E+04  mag=     1.0000
   5 F= -.19142909E+04 E0= -.19142909E+04  d E =-.191429E+04  mag=     1.0000
   6 F= -.19143116E+04 E0= -.19143116E+04  d E =-.191431E+04  mag=     1.0000
   7 F= -.19143260E+04 E0= -.19143260E+04  d E =-.191433E+04  mag=     1.0000
   8 F= -.19143299E+04 E0= -.19143299E+04  d E =-.191433E+04  mag=     1.0000
   9 F= -.19143378E+04 E0= -.19143378E+04  d E =-.191434E+04  mag=     1.0000
  10 F= -.19143384E+04 E0= -.19143384E+04  d E =-.191434E+04  mag=     1.0000
  11 F= -.19143399E+04 E0= -.19143399E+04  d E =-.191434E+04  mag=     1.0000
  12 F= -.19143392E+04 E0= -.19143392E+04  d E =-.191434E+04  mag=     1.0000
  13 F= -.19143401E+04 E0= -.19143401E+04  d E =-.191434E+04  mag=     1.0000
  14 F= -.19143392E+04 E0= -.19143392E+04  d E =-.191434E+04  mag=     1.0000
  15 F= -.19143409E+04 E0= -.19143409E+04  d E =-.191434E+04  mag=     1.0000
   1 F= -.19143400E+04 E0= -.19143400E+04  d E =-.851997E-40  mag=     1.0000

       N       E                     dE             d eps       ncg     rms          rms(c)
...
DAV:   5    -0.191434157569E+04   -0.88278E-03   -0.29755E-02  1736   0.353E-01    0.337E-01
DAV:   6    -0.191434046055E+04    0.11151E-02   -0.16570E-02  1680   0.270E-01    0.161E-01
DAV:   7    -0.191434020251E+04    0.25804E-03   -0.18843E-03  1624   0.108E-01    0.993E-02
DAV:   8    -0.191433992492E+04    0.27759E-03   -0.73001E-04  1136   0.142E-01    0.425E-02
DAV:   9    -0.191434009310E+04   -0.16818E-03   -0.26959E-03  1512   0.113E-01    0.888E-02
DAV:  10    -0.191433997893E+04    0.11417E-03   -0.30234E-04   896   0.471E-02
   1 F= -.19143400E+04 E0= -.19143400E+04  d E =-.851997E-40  mag=     1.0000

  free  energy   TOTEN  =     -1914.33997893 eV
  energy  without entropy=    -1914.33997893  energy(sigma->0) =    -1914.33997893
```

At this charge every ion could keep its nominal one. It started from the perfect crystal's positions, slightly shaken. In 17 steps F fell by 2.01 eV, E0 ended at −1914.3400 eV, and the largest force ended at 0.038 eV/Å. The cell's moment is 1.00 μB. The relaxation and the second sampling of k took 40 min of wall time on 16 CPU cores.

Its atoms are O 1 to 72, K 73 to 80, Sr 81, Ag 82 to 85, Sb 86 to 109, Hg 110 to 116 and Tl 117 to 120. These are the relaxed atoms nearest to the defect, and any others that moved far or hold much spin, with the moments that VASP found in their spheres.

| Atom | From the defect (Å) | Offset x, y, z (Å) | Moved (Å) | Moment (μB) |
|---|---|---|---|---|
| Sr81 (the defect's) | 0.00 | 0.00 0.00 0.00 | 0.80 | 0.01 |
| O34 | 2.54 | 2.17 −1.25 −0.44 | 0.08 | 0.01 |
| O5 | 2.55 | 2.17 1.28 0.35 | 0.05 | 0.00 |
| O7 | 2.56 | −0.05 1.86 1.76 | 0.09 | 0.01 |
| O35 | 2.57 | −2.19 −1.26 −0.44 | 0.07 | 0.03 |
| O25 | 2.58 | 0.00 −1.78 −1.87 | 0.04 | 0.00 |
| O4 | 2.60 | −2.24 1.27 0.37 | 0.11 | 0.00 |
| Hg110 | 3.23 | −1.18 −2.25 2.00 | 0.11 | 0.26 |
| Tl118 | 3.24 | −1.02 2.25 −2.09 | 0.47 | 0.00 |
| Ag82 | 3.45 | 0.09 −0.13 3.45 | 0.11 | 0.08 |
| Ag83 | 3.47 | 1.69 −2.42 1.81 | 0.06 | 0.08 |
| Sb89 | 3.66 | 1.80 2.63 1.79 | 0.02 | 0.00 |
| Sb86 | 3.67 | 3.67 0.00 −0.03 | 0.02 | 0.00 |
| Sb109 | 3.68 | −1.83 −2.56 −1.91 | 0.02 | 0.00 |

VASP's levels round the last filled one were these, in eV.

```
 spin component 1
 k-point     1 :       0.1470   -0.1470    0.2920
  band No.  band energies     occupation
    394       3.1174      1.00000
    395       3.1458      1.00000
    396       3.3453      1.00000
    397       3.3766      1.00000
    398       3.7507      1.00000
    399       3.9744      1.00000
    400       5.7207      0.00000
    401       5.9564      0.00000
    402       6.2358      0.00000
    403       6.2842      0.00000
    404       6.4101      0.00000
    405       6.7827      0.00000
 spin component 2
 k-point     1 :       0.1470   -0.1470    0.2920
  band No.  band energies     occupation
    393       3.0993      1.00000
    394       3.1276      1.00000
    395       3.1598      1.00000
    396       3.3578      1.00000
    397       3.4080      1.00000
    398       3.7666      1.00000
    399       4.4171      0.00000
    400       5.7362      0.00000
    401       5.9626      0.00000
    402       6.2430      0.00000
    403       6.2924      0.00000
    404       6.4242      0.00000
```

The mean potential at the atoms differs from the perfect cell's so that −0.027 eV is added to each, and the perfect cell's highest filled level, 3.748 eV, is taken away. The shares are from VASP's projections on the atoms.

| Spin | Band | Level (eV) | Filling | Atoms spanned | Largest shares |
|---|---|---|---|---|---|
| up | 399 | 0.20 | 1.00 | 9 | Hg110 27%, Ag83 12%, Ag82 11% |
| up | 400 | 1.95 | 0.00 | 76.7 | Hg113 4%, Hg114 3% |
| down | 398 | −0.01 | 1.00 | 14.6 | Ag85 17%, Hg113 11%, Hg114 10% |
| down | 399 | 0.64 | 0.00 | 6.9 | Hg110 33%, Ag83 11%, Ag82 11% |

VASP's potentials at the atoms were these, in eV.

```
       1 -73.8628       2 -74.1952       3 -74.1396       4 -74.1944       5 -74.1086
       6 -74.1960       7 -74.2086       8 -74.3165       9 -73.9102      10 -74.1618
      11 -73.9685      12 -74.0570      13 -74.2014      14 -74.0682      15 -74.0529
      16 -74.3252      17 -74.4775      18 -74.0861      19 -74.4725      20 -74.1458
      21 -74.4427      22 -74.3716      23 -74.0978      24 -74.4149      25 -74.2445
      26 -74.1697      27 -74.3101      28 -74.1567      29 -74.0219      30 -74.2382
      31 -74.4662      32 -74.0100      33 -73.9760      34 -74.3729      35 -74.2935
      36 -74.0455      37 -73.8592      38 -74.2305      39 -74.1094      40 -74.1259
      41 -74.3175      42 -74.1259      43 -74.1636      44 -74.4181      45 -73.9015
      46 -74.1492      47 -73.9771      48 -74.0593      49 -74.2494      50 -74.0628
      51 -74.0521      52 -74.3487      53 -74.4623      54 -74.2419      55 -74.4698
      56 -74.0502      57 -74.3129      58 -74.0626      59 -74.0438      60 -74.4267
      61 -74.0483      62 -74.0030      63 -74.3542      64 -74.1286      65 -74.0605
      66 -74.2643      67 -74.4455      68 -74.0306      69 -74.0552      70 -74.3718
      71 -74.0146      72 -74.0475      73 -11.4428      74 -11.1960      75 -11.2363
      76 -11.4050      77 -11.1966      78 -11.1804      79 -11.2888      80 -11.2027
      81 -39.6746      82 -78.1274      83 -78.1062      84 -77.8834      85 -77.8689
      86 -94.2322      87 -94.3280      88 -94.2080      89 -94.1569      90 -94.2637
      91 -94.1896      92 -94.3283      93 -94.3854      94 -94.3004      95 -94.2195
      96 -94.2935      97 -94.2625      98 -94.3357      99 -94.2756     100 -94.1627
     101 -94.1709     102 -94.2749     103 -94.2336     104 -94.4176     105 -94.3683
     106 -94.2083     107 -94.2251     108 -94.3386     109 -94.3573     110 -43.6164
     111 -43.5442     112 -43.5152     113 -43.5782     114 -43.5527     115 -43.5026
     116 -43.4742     117 -89.9495     118 -90.1324     119 -89.9474     120 -89.8989
```

The point-charge model gives +0.096 eV for the images. Beyond 6.36 Å the 43 far atoms' potentials differ from the model's by −0.014 V, with a scatter of 0.037 V. So E_corr = 0.096 − (+1)(−0.014) = +0.110 eV.

E_defect − E_perfect = −1914.3400 − (−1938.6861) = 24.346 eV.

With the second sampling of k the same atoms gave this.

```
   1 F= -.19143467E+04 E0= -.19143467E+04  d E =-.899221E-25  mag=     1.0000
```

There the difference is −1914.3467 − (−1938.7025) = 24.356 eV. The error bar is √(0.010² + 0.037² + 0.002²), which is rounded to 0.04 eV.

Against the pure elements, with E_F = 0, E_f = 24.346 + (0.110) + (−49.057) − (−14.833) + (+1)(3.436) = −6.33 ± 0.04 eV. It becomes −6.33 + (0.00) − (−4.72) = −1.61 eV when fixed by the rival phases.

##### Charge 0

VASP printed this energy after each step of the relaxation, in eV, and then these last iterations.

```
   1 F= -.19085216E+04 E0= -.19085216E+04  d E =-.107351E-17  mag=     0.0004
   1 F= -.19087402E+04 E0= -.19087402E+04  d E =-.190874E+04  mag=    -0.0000
   2 F= -.19098644E+04 E0= -.19098644E+04  d E =-.190986E+04  mag=    -0.0000
   3 F= -.19098282E+04 E0= -.19098282E+04  d E =-.190983E+04  mag=    -0.0000
   4 F= -.19100061E+04 E0= -.19100061E+04  d E =-.191001E+04  mag=     0.0000
   5 F= -.19099844E+04 E0= -.19099844E+04  d E =-.190998E+04  mag=     0.0000
   6 F= -.19100478E+04 E0= -.19100478E+04  d E =-.191005E+04  mag=    -0.0000
   7 F= -.19100490E+04 E0= -.19100490E+04  d E =-.191005E+04  mag=    -0.0000
   8 F= -.19100589E+04 E0= -.19100589E+04  d E =-.191006E+04  mag=     0.0000
   9 F= -.19100580E+04 E0= -.19100580E+04  d E =-.191006E+04  mag=     0.0000
  10 F= -.19100627E+04 E0= -.19100627E+04  d E =-.191006E+04  mag=    -0.0000
  11 F= -.19100618E+04 E0= -.19100618E+04  d E =-.191006E+04  mag=     0.0000
  12 F= -.19100638E+04 E0= -.19100638E+04  d E =-.191006E+04  mag=     0.0000
   1 F= -.19100635E+04 E0= -.19100635E+04  d E =-.124519E-14  mag=    -0.0000

       N       E                     dE             d eps       ncg     rms          rms(c)
...
DAV:   2    -0.191009413018E+04    0.45137E-01   -0.29936E-01  1680   0.117E+00    0.957E-01
DAV:   3    -0.191006851742E+04    0.25613E-01   -0.41076E-02  1856   0.658E-01    0.529E-01
DAV:   4    -0.191006380945E+04    0.47080E-02   -0.64723E-02  2048   0.687E-01    0.268E-01
DAV:   5    -0.191006403148E+04   -0.22203E-03   -0.14775E-02  1808   0.251E-01    0.230E-01
DAV:   6    -0.191006359138E+04    0.44010E-03   -0.70638E-03  1664   0.159E-01    0.961E-02
DAV:   7    -0.191006351071E+04    0.80672E-04   -0.66393E-04   944   0.632E-02
   1 F= -.19100635E+04 E0= -.19100635E+04  d E =-.124519E-14  mag=    -0.0000

  free  energy   TOTEN  =     -1910.06351071 eV
  energy  without entropy=    -1910.06351071  energy(sigma->0) =    -1910.06351071
```

It has 1 electron more than the nominal charges would give. It started from PET-MAD's structure, with the bonds round one or two ions bent to hold the extra charge, slightly shaken. In 14 steps F fell by 1.54 eV, E0 ended at −1910.0635 eV, and the largest force ended at 0.084 eV/Å. The cell's moment is 0.00 μB. The relaxation and the second sampling of k took 35 min of wall time on 16 CPU cores.

Its atoms are O 1 to 72, K 73 to 80, Sr 81, Ag 82 to 85, Sb 86 to 109, Hg 110 to 116 and Tl 117 to 120. These are the relaxed atoms nearest to the defect, and any others that moved far or hold much spin, with the moments that VASP found in their spheres.

| Atom | From the defect (Å) | Offset x, y, z (Å) | Moved (Å) | Moment (μB) |
|---|---|---|---|---|
| Sr81 (the defect's) | 0.00 | 0.00 0.00 0.00 | 0.80 | 0.00 |
| O34 | 2.54 | 2.17 −1.23 −0.47 | 0.07 | 0.00 |
| O5 | 2.55 | 2.18 1.29 0.35 | 0.06 | 0.00 |
| O7 | 2.57 | −0.05 1.88 1.75 | 0.08 | 0.00 |
| O35 | 2.58 | −2.21 −1.24 −0.49 | 0.07 | 0.00 |
| O25 | 2.59 | 0.00 −1.78 −1.88 | 0.02 | 0.00 |
| O4 | 2.61 | −2.24 1.28 0.36 | 0.10 | 0.00 |
| Hg110 | 3.05 | −0.95 −2.10 2.01 | 0.27 | 0.00 |
| Tl118 | 3.24 | −1.02 2.25 −2.09 | 0.48 | 0.00 |
| Ag83 | 3.48 | 1.78 −2.39 1.80 | 0.10 | 0.00 |
| Ag82 | 3.49 | 0.14 −0.06 3.48 | 0.11 | 0.00 |
| Sb89 | 3.67 | 1.81 2.64 1.79 | 0.02 | 0.00 |
| Sb86 | 3.68 | 3.68 0.00 −0.03 | 0.02 | 0.00 |
| Sb108 | 3.68 | 1.82 −2.59 −1.89 | 0.03 | 0.00 |

VASP's levels round the last filled one were these, in eV. The second spin's were the same.

```
 spin component 1
 k-point     1 :       0.1470   -0.1470    0.2920
  band No.  band energies     occupation
    394       3.1725      1.00000
    395       3.2625      1.00000
    396       3.3577      1.00000
    397       3.4331      1.00000
    398       3.7519      1.00000
    399       4.2093      1.00000
    400       5.7111      0.00000
    401       5.9543      0.00000
    402       6.2222      0.00000
    403       6.3086      0.00000
    404       6.4073      0.00000
    405       6.7997      0.00000
```

The mean potential at the atoms differs from the perfect cell's so that −0.033 eV is added to each, and the perfect cell's highest filled level, 3.748 eV, is taken away. The shares are from VASP's projections on the atoms.

| Band | Level (eV) | Filling | Atoms spanned | Largest shares |
|---|---|---|---|---|
| 399 | 0.43 | 1.00 | 7 | Hg110 30%, Ag83 16%, Ag82 14% |
| 400 | 1.93 | 0.00 | 76.6 | Hg113 4%, Hg114 3% |

E_defect − E_perfect = −1910.0635 − (−1938.6861) = 28.623 eV.

With the second sampling of k the same atoms gave this.

```
   1 F= -.19100750E+04 E0= -.19100750E+04  d E =-.217257E-12  mag=     0.0000
```

There the difference is −1910.0750 − (−1938.7025) = 28.627 eV. The error bar is √(0.005² + 0.001²), which is rounded to 0.01 eV.

Against the pure elements, with E_F = 0, E_f = 28.623 + (−49.057) − (−14.833) = −5.60 ± 0.01 eV. It becomes −5.60 + (0.00) − (−4.72) = −0.88 eV when fixed by the rival phases.

##### Charge −1

VASP printed this energy after each step of the relaxation, in eV, and then these last iterations.

```
   1 F= -.19043511E+04 E0= -.19043466E+04  d E =-.906132E-02  mag=     0.4781
   1 F= -.19043531E+04 E0= -.19043501E+04  d E =-.190435E+04  mag=     0.7255
   2 F= -.19043591E+04 E0= -.19043566E+04  d E =-.190436E+04  mag=     0.7780
   3 F= -.19043597E+04 E0= -.19043570E+04  d E =-.190436E+04  mag=     0.7837
   4 F= -.19043634E+04 E0= -.19043611E+04  d E =-.190436E+04  mag=     0.8156
   5 F= -.19043638E+04 E0= -.19043618E+04  d E =-.190436E+04  mag=     0.8487
   6 F= -.19043656E+04 E0= -.19043638E+04  d E =-.190437E+04  mag=     0.8691
   1 F= -.19043652E+04 E0= -.19043637E+04  d E =-.306249E-02  mag=     0.8919
   1 F= -.19043663E+04 E0= -.19043651E+04  d E =-.243474E-02  mag=     0.9217

       N       E                     dE             d eps       ncg     rms          rms(c)
...
DAV:   2    -0.190437704430E+04    0.44755E-01   -0.22863E-01  1680   0.141E+00    0.101E+00
DAV:   3    -0.190436791779E+04    0.91265E-02   -0.41323E-02  1792   0.484E-01    0.621E-01
DAV:   4    -0.190436638155E+04    0.15362E-02   -0.32401E-02  2120   0.478E-01    0.281E-01
DAV:   5    -0.190436645424E+04   -0.72692E-04   -0.72071E-03  1864   0.205E-01    0.168E-01
DAV:   6    -0.190436632010E+04    0.13414E-03   -0.28699E-03  1664   0.108E-01    0.864E-02
DAV:   7    -0.190436629171E+04    0.28392E-04   -0.22411E-04   896   0.476E-02
   1 F= -.19043663E+04 E0= -.19043651E+04  d E =-.243474E-02  mag=     0.9217

  free  energy   TOTEN  =     -1904.36629171 eV
  energy  without entropy=    -1904.36385697  energy(sigma->0) =    -1904.36507434
```

It started from the neutral state's atoms. In 9 steps F fell by 0.02 eV, E0 ended at −1904.3651 eV, and the largest force ended at 0.035 eV/Å. The cell's moment is 0.92 μB. The relaxation and the second sampling of k took 27 min of wall time on 16 CPU cores.

Its atoms are O 1 to 72, K 73 to 80, Sr 81, Ag 82 to 85, Sb 86 to 109, Hg 110 to 116 and Tl 117 to 120. These are the relaxed atoms nearest to the defect, and any others that moved far or hold much spin, with the moments that VASP found in their spheres.

| Atom | From the defect (Å) | Offset x, y, z (Å) | Moved (Å) | Moment (μB) |
|---|---|---|---|---|
| Sr81 (the defect's) | 0.00 | 0.00 0.00 0.00 | 0.80 | 0.00 |
| O34 | 2.54 | 2.17 −1.23 −0.47 | 0.07 | 0.00 |
| O5 | 2.55 | 2.18 1.29 0.35 | 0.06 | 0.00 |
| O7 | 2.57 | −0.05 1.88 1.75 | 0.08 | 0.00 |
| O35 | 2.57 | −2.20 −1.24 −0.49 | 0.07 | 0.01 |
| O4 | 2.59 | −2.23 1.27 0.37 | 0.11 | 0.00 |
| O25 | 2.59 | 0.00 −1.78 −1.89 | 0.03 | 0.00 |
| Hg110 | 3.06 | −0.92 −2.11 2.01 | 0.29 | 0.00 |
| Tl118 | 3.23 | −1.00 2.25 −2.10 | 0.48 | 0.00 |
| Ag82 | 3.50 | 0.14 −0.05 3.49 | 0.10 | 0.00 |
| Ag83 | 3.50 | 1.81 −2.41 1.79 | 0.11 | 0.00 |
| Sb89 | 3.67 | 1.81 2.64 1.79 | 0.02 | 0.01 |
| Sb86 | 3.67 | 3.67 0.00 −0.03 | 0.02 | 0.01 |
| Sb109 | 3.68 | −1.83 −2.56 −1.91 | 0.03 | 0.01 |

VASP's levels round the last filled one were these, in eV.

```
 spin component 1
 k-point     1 :       0.1470   -0.1470    0.2920
  band No.  band energies     occupation
    395       3.2457      1.00000
    396       3.3673      1.00000
    397       3.4365      1.00000
    398       3.7688      1.00000
    399       4.1805      1.00000
    400       5.6814      0.96005
    401       5.8778      0.00000
    402       6.1971      0.00000
    403       6.2955      0.00000
    404       6.3946      0.00000
    405       6.7747      0.00000
    406       7.0266      0.00000
 spin component 2
 k-point     1 :       0.1470   -0.1470    0.2920
  band No.  band energies     occupation
    394       3.1629      1.00000
    395       3.2508      1.00000
    396       3.3827      1.00000
    397       3.4506      1.00000
    398       3.7949      1.00000
    399       4.1901      1.00000
    400       5.7309      0.03995
    401       5.9566      0.00000
    402       6.2221      0.00000
    403       6.3237      0.00000
    404       6.4199      0.00000
    405       6.8038      0.00000
```

The mean potential at the atoms differs from the perfect cell's so that −0.055 eV is added to each, and the perfect cell's highest filled level, 3.748 eV, is taken away. The shares are from VASP's projections on the atoms.

| Spin | Band | Level (eV) | Filling | Atoms spanned | Largest shares |
|---|---|---|---|---|---|
| up | 399 | 0.38 | 1.00 | 7.1 | Hg110 29%, Ag83 16%, Ag82 14% |
| up | 400 | 1.88 | 0.96 | 52.7 | Hg113 8%, Hg114 6% |
| up | 401 | 2.07 | 0.00 | 14.5 | Hg114 18%, Hg113 17%, O41 3% |
| down | 399 | 0.39 | 1.00 | 7.2 | Hg110 29%, Ag83 16%, Ag82 14% |
| down | 400 | 1.93 | 0.04 | 73.2 | Hg113 5%, Hg114 3% |

The orbital that holds the electron, or part of it, spans 52.7 atoms and lies near the conduction band's edge, so the electron has gone to the band. From this start the defect doesn't localise that carrier, so this isn't counted as a charge state of its own. The carrier is taken as free, which leaves out any weaker binding.

##### Its transition levels

Its lowest states cross where E_F = (−5.60 − (−6.33))/1 = 0.73 eV, from +1 to 0.

#### The Ti-on-Sb substitute, on site Sb8

##### Charge 0

VASP printed this energy after each step of the relaxation, in eV, and then these last iterations.

```
   1 F= -.19287994E+04 E0= -.19287991E+04  d E =-.557685E-03  mag=     1.0031
   1 F= -.19286517E+04 E0= -.19286516E+04  d E =-.192865E+04  mag=     1.0025
   2 F= -.19294051E+04 E0= -.19294051E+04  d E =-.192941E+04  mag=     0.9995
   3 F= -.19293693E+04 E0= -.19293693E+04  d E =-.192937E+04  mag=     0.9995
   4 F= -.19295055E+04 E0= -.19295054E+04  d E =-.192951E+04  mag=     1.0002
   5 F= -.19295015E+04 E0= -.19295015E+04  d E =-.192950E+04  mag=     0.9994
   6 F= -.19295299E+04 E0= -.19295299E+04  d E =-.192953E+04  mag=     1.0001
   7 F= -.19295305E+04 E0= -.19295305E+04  d E =-.192953E+04  mag=     1.0002
   8 F= -.19295381E+04 E0= -.19295381E+04  d E =-.192954E+04  mag=     0.9999
   9 F= -.19295390E+04 E0= -.19295390E+04  d E =-.192954E+04  mag=     0.9999
  10 F= -.19295424E+04 E0= -.19295424E+04  d E =-.192954E+04  mag=     0.9998
  11 F= -.19295429E+04 E0= -.19295429E+04  d E =-.192954E+04  mag=     0.9998
  12 F= -.19295447E+04 E0= -.19295447E+04  d E =-.192954E+04  mag=     1.0001
  13 F= -.19295449E+04 E0= -.19295449E+04  d E =-.192954E+04  mag=     1.0000
  14 F= -.19295457E+04 E0= -.19295457E+04  d E =-.192955E+04  mag=     1.0000
  15 F= -.19295451E+04 E0= -.19295451E+04  d E =-.192955E+04  mag=     1.0001
  16 F= -.19295458E+04 E0= -.19295458E+04  d E =-.192955E+04  mag=     1.0001
   1 F= -.19295454E+04 E0= -.19295454E+04  d E =-.145153E-10  mag=     1.0000

       N       E                     dE             d eps       ncg     rms          rms(c)
...
DAV:   2    -0.192959434364E+04    0.65121E-01   -0.47809E-01  1712   0.176E+00    0.119E+00
DAV:   3    -0.192955676273E+04    0.37581E-01   -0.56950E-02  1944   0.775E-01    0.724E-01
DAV:   4    -0.192954553575E+04    0.11227E-01   -0.10674E-01  2112   0.896E-01    0.351E-01
DAV:   5    -0.192954638447E+04   -0.84873E-03   -0.27962E-02  1728   0.354E-01    0.305E-01
DAV:   6    -0.192954545790E+04    0.92658E-03   -0.14612E-02  1712   0.248E-01    0.124E-01
DAV:   7    -0.192954539032E+04    0.67572E-04   -0.19786E-03  1728   0.118E-01
   1 F= -.19295454E+04 E0= -.19295454E+04  d E =-.145153E-10  mag=     1.0000

  free  energy   TOTEN  =     -1929.54539032 eV
  energy  without entropy=    -1929.54539032  energy(sigma->0) =    -1929.54539032
```

It started from PET-MAD's structure, with the bonds round one or two ions bent to hold the extra charge, slightly shaken. In 18 steps F fell by 0.75 eV, E0 ended at −1929.5454 eV, and the largest force ended at 0.060 eV/Å. The cell's moment is 1.00 μB. The relaxation and the second sampling of k took 68 min of wall time on 16 CPU cores.

Its atoms are O 1 to 72, K 73 to 80, Ti 81, Ag 82 to 85, Sb 86 to 108, Hg 109 to 116 and Tl 117 to 120. These are the relaxed atoms nearest to the defect, and any others that moved far or hold much spin, with the moments that VASP found in their spheres.

| Atom | From the defect (Å) | Offset x, y, z (Å) | Moved (Å) | Moment (μB) |
|---|---|---|---|---|
| Ti81 (the defect's) | 0.00 | 0.00 0.00 0.00 | 0.11 | 0.00 |
| O23 | 1.86 | −0.55 1.25 1.25 | 0.10 | 0.00 |
| O15 | 1.88 | 0.43 −1.30 1.29 | 0.09 | 0.00 |
| O13 | 1.92 | 1.78 0.70 −0.11 | 0.06 | 0.00 |
| O17 | 2.03 | 0.40 −1.26 −1.53 | 0.05 | 0.00 |
| O19 | 2.06 | −1.91 −0.74 −0.29 | 0.05 | 0.00 |
| O21 | 2.10 | −0.43 1.29 −1.59 | 0.05 | 0.09 |
| Hg111 | 3.45 | −1.83 −1.61 −2.43 | 0.16 | 0.00 |
| Hg110 | 3.58 | 0.46 0.29 −3.54 | 0.20 | 0.08 |
| K73 | 3.58 | −1.80 −2.76 1.41 | 0.06 | 0.00 |
| Sb92 | 3.60 | 3.60 −0.03 −0.09 | 0.01 | 0.00 |
| K75 | 3.61 | 1.83 2.38 2.01 | 0.07 | 0.00 |
| Ag82 | 3.62 | 1.85 2.36 −2.03 | 0.06 | 0.06 |
| K76 | 3.62 | 0.30 0.18 3.60 | 0.05 | 0.00 |
| Hg109 | 5.77 | 1.92 2.24 −4.96 | 0.14 | 0.12 |

VASP's levels round the last filled one were these, in eV.

```
 spin component 1
 k-point     1 :       0.1470   -0.1470    0.2920
  band No.  band energies     occupation
    398       2.9899      1.00000
    399       3.0693      1.00000
    400       3.1727      1.00000
    401       3.2372      1.00000
    402       3.5245      1.00000
    403       3.6208      1.00000
    404       5.5945      0.00000
    405       5.6718      0.00000
    406       5.8595      0.00000
    407       6.1588      0.00000
    408       6.2218      0.00000
    409       6.3649      0.00000
 spin component 2
 k-point     1 :       0.1470   -0.1470    0.2920
  band No.  band energies     occupation
    397       2.9826      1.00000
    398       3.0066      1.00000
    399       3.0968      1.00000
    400       3.2128      1.00000
    401       3.2694      1.00000
    402       3.6058      1.00000
    403       3.8028      0.00000
    404       5.6710      0.00000
    405       5.7040      0.00000
    406       5.8776      0.00000
    407       6.1757      0.00000
    408       6.2278      0.00000
```

The mean potential at the atoms differs from the perfect cell's so that +0.090 eV is added to each, and the perfect cell's highest filled level, 3.748 eV, is taken away. The shares are from VASP's projections on the atoms.

| Spin | Band | Level (eV) | Filling | Atoms spanned | Largest shares |
|---|---|---|---|---|---|
| up | 403 | −0.04 | 1.00 | 21.5 | Ag85 14%, Hg114 8%, Hg113 8% |
| up | 404 | 1.94 | 0.00 | 8.7 | Hg110 26%, Hg109 20%, O21 4% |
| down | 402 | −0.05 | 1.00 | 17 | Ag85 16%, Hg113 9%, Hg114 9% |
| down | 403 | 0.14 | 0.00 | 14.7 | Hg109 15%, Hg110 11%, Ag83 11% |

The orbital that holds the hole, or part of it, spans 14.7 atoms and lies near the valence band's edge, so the hole has gone to the band. From this start the defect doesn't localise that carrier, so this isn't counted as a charge state of its own. The carrier is taken as free, which leaves out any weaker binding.

##### Charge −1

VASP printed this energy after each step of the relaxation, in eV, and then these last iterations.

```
   1 F= -.19253376E+04 E0= -.19253376E+04  d E =-.177216E-12
   1 F= -.19250032E+04 E0= -.19250032E+04  d E =-.192500E+04
   2 F= -.19257140E+04 E0= -.19257140E+04  d E =-.192571E+04
   3 F= -.19256801E+04 E0= -.19256801E+04  d E =-.192568E+04
   4 F= -.19258048E+04 E0= -.19258048E+04  d E =-.192580E+04
   5 F= -.19258002E+04 E0= -.19258002E+04  d E =-.192580E+04
   6 F= -.19258342E+04 E0= -.19258342E+04  d E =-.192583E+04
   7 F= -.19258318E+04 E0= -.19258318E+04  d E =-.192583E+04
   8 F= -.19258394E+04 E0= -.19258394E+04  d E =-.192584E+04
   9 F= -.19258374E+04 E0= -.19258374E+04  d E =-.192584E+04
  10 F= -.19258416E+04 E0= -.19258416E+04  d E =-.192584E+04
  11 F= -.19258407E+04 E0= -.19258407E+04  d E =-.192584E+04
  12 F= -.19258424E+04 E0= -.19258424E+04  d E =-.192584E+04
   1 F= -.19258422E+04 E0= -.19258422E+04  d E =-.120696E-11

       N       E                     dE             d eps       ncg     rms          rms(c)
...
DAV:   2    -0.192587053054E+04    0.33779E-01   -0.27723E-01   856   0.135E+00    0.927E-01
DAV:   3    -0.192584893778E+04    0.21593E-01   -0.28766E-02   920   0.600E-01    0.592E-01
DAV:   4    -0.192584200873E+04    0.69291E-02   -0.65112E-02  1120   0.756E-01    0.277E-01
DAV:   5    -0.192584290308E+04   -0.89435E-03   -0.19277E-02   864   0.293E-01    0.255E-01
DAV:   6    -0.192584235195E+04    0.55113E-03   -0.10227E-02   904   0.216E-01    0.103E-01
DAV:   7    -0.192584224670E+04    0.10525E-03   -0.13488E-03   800   0.952E-02
   1 F= -.19258422E+04 E0= -.19258422E+04  d E =-.120696E-11

  free  energy   TOTEN  =     -1925.84224670 eV
  energy  without entropy=    -1925.84224670  energy(sigma->0) =    -1925.84224670
```

At this charge every ion could keep its nominal one. It started from the perfect crystal's positions, slightly shaken. In 14 steps F fell by 0.50 eV, E0 ended at −1925.8422 eV, and the largest force ended at 0.037 eV/Å. Its electrons are even in number, and this run had no unpaired spins. The relaxation and the second sampling of k took 27 min of wall time on 16 CPU cores.

Its atoms are O 1 to 72, K 73 to 80, Ti 81, Ag 82 to 85, Sb 86 to 108, Hg 109 to 116 and Tl 117 to 120. These are the relaxed atoms nearest to the defect, and any others that moved far.

| Atom | From the defect (Å) | Offset x, y, z (Å) | Moved (Å) |
|---|---|---|---|
| Ti81 (the defect's) | 0.00 | 0.00 0.00 0.00 | 0.10 |
| O23 | 1.86 | −0.54 1.22 1.29 | 0.08 |
| O15 | 1.90 | 0.43 −1.32 1.30 | 0.08 |
| O13 | 1.93 | 1.80 0.69 −0.10 | 0.04 |
| O21 | 2.02 | −0.49 1.25 −1.51 | 0.05 |
| O17 | 2.04 | 0.43 −1.27 −1.54 | 0.05 |
| O19 | 2.08 | −1.90 −0.79 −0.27 | 0.03 |
| Hg111 | 3.42 | −1.80 −1.61 −2.42 | 0.19 |
| Hg110 | 3.51 | 0.64 0.34 −3.44 | 0.22 |
| K73 | 3.60 | −1.79 −2.78 1.44 | 0.06 |
| K75 | 3.61 | 1.84 2.33 2.05 | 0.05 |
| Sb92 | 3.61 | 3.61 −0.06 −0.08 | 0.01 |
| Sb93 | 3.63 | −1.92 2.54 1.73 | 0.01 |
| Ag82 | 3.63 | 1.90 2.43 −1.91 | 0.11 |

VASP's levels round the last filled one were these, in eV.

```
 k-point     1 :       0.1470   -0.1470    0.2920
  band No.  band energies     occupation
    398       3.0347      2.00000
    399       3.1128      2.00000
    400       3.2074      2.00000
    401       3.2521      2.00000
    402       3.5844      2.00000
    403       3.6652      2.00000
    404       5.6631      0.00000
    405       5.7763      0.00000
    406       5.8978      0.00000
    407       6.1664      0.00000
    408       6.2520      0.00000
    409       6.3801      0.00000
```

The mean potential at the atoms differs from the perfect cell's so that +0.074 eV is added to each, and the perfect cell's highest filled level, 3.748 eV, is taken away. The shares are from VASP's projections on the atoms.

| Band | Level (eV) | Filling | Atoms spanned | Largest shares |
|---|---|---|---|---|
| 403 | −0.01 | 1.00 | 25.2 | Ag83 10%, Ag85 8%, Hg109 7% |
| 404 | 1.99 | 0.00 | 46.9 | Hg114 8%, Hg113 8%, Hg116 3% |

VASP's potentials at the atoms were these, in eV.

```
       1 -73.9927       2 -74.3692       3 -74.3013       4 -74.3516       5 -74.4257
       6 -74.2517       7 -74.3206       8 -74.4595       9 -74.0654      10 -74.3200
      11 -74.0823      12 -74.2343      13 -73.9908      14 -74.2374      15 -73.9094
      16 -74.4147      17 -74.0555      18 -74.2124      19 -74.0292      20 -74.1467
      21 -73.8507      22 -74.1359      23 -74.0083      24 -74.4867      25 -74.1596
      26 -74.1371      27 -74.4861      28 -74.2709      29 -74.1520      30 -74.3496
      31 -74.4961      32 -74.1910      33 -74.1727      34 -74.4723      35 -74.1015
      36 -74.1801      37 -74.0461      38 -74.2602      39 -74.2065      40 -74.3336
      41 -74.4720      42 -74.3359      43 -74.3523      44 -74.3451      45 -74.0396
      46 -74.2513      47 -74.0592      48 -74.2152      49 -74.2971      50 -74.1478
      51 -74.2313      52 -74.3199      53 -74.6613      54 -74.2169      55 -74.5780
      56 -74.2125      57 -74.4897      58 -74.1956      59 -74.2056      60 -74.4224
      61 -74.2008      62 -74.1553      63 -74.3693      64 -74.2829      65 -74.1271
      66 -74.3653      67 -74.5640      68 -74.2305      69 -74.1485      70 -74.5084
      71 -74.1905      72 -74.2253      73 -11.4463      74 -11.4683      75 -11.5465
      76 -11.5035      77 -11.4778      78 -11.4261      79 -11.4739      80 -11.4830
      81 -58.1193      82 -78.0782      83 -78.0603      84 -78.0754      85 -78.0346
      86 -94.4497      87 -94.2878      88 -94.3604      89 -94.3534      90 -94.4164
      91 -94.2860      92 -94.3906      93 -94.2900      94 -94.3826      95 -94.4514
      96 -94.4395      97 -94.4342      98 -94.4783      99 -94.3605     100 -94.3470
     101 -94.2712     102 -94.3976     103 -94.3368     104 -94.5377     105 -94.3796
     106 -94.3489     107 -94.4440     108 -94.4036     109 -43.7319     110 -43.7077
     111 -43.6282     112 -43.6042     113 -43.8162     114 -43.7904     115 -43.7448
     116 -43.7242     117 -90.2100     118 -90.1517     119 -90.1980     120 -90.1486
```

The point-charge model gives +0.096 eV for the images. Beyond 6.36 Å the 46 far atoms' potentials differ from the model's by +0.086 V, with a scatter of 0.019 V. So E_corr = 0.096 − (−1)(0.086) = +0.182 eV.

E_defect − E_perfect = −1925.8422 − (−1938.6861) = 12.844 eV.

With the second sampling of k the same atoms gave this.

```
   1 F= -.19258541E+04 E0= -.19258541E+04  d E =-.560765E-36
```

There the difference is −1925.8541 − (−1938.7025) = 12.848 eV. The error bar is √(0.005² + 0.019² + 0.001²), which is rounded to 0.02 eV.

Against the pure elements, with E_F = 0, E_f = 12.844 + (0.182) + (−25.543) − (−12.714) + (−1)(3.436) = −3.24 ± 0.02 eV. It becomes −3.24 + (−2.13) − (−7.29) = 1.92 eV when fixed by the rival phases.

##### Its transition levels

Only charge −1 counts as a state of its own, so no level is found.

#### The W-on-Sb substitute, on site Sb3

##### Charge +1

VASP printed this energy after each step of the relaxation, in eV, and then these last iterations.

```
   1 F= -.19711680E+04 E0= -.19711680E+04  d E =-.978806E-23
   1 F= -.19706080E+04 E0= -.19706080E+04  d E =-.197061E+04
   2 F= -.19718399E+04 E0= -.19718399E+04  d E =-.197184E+04
   3 F= -.19717370E+04 E0= -.19717370E+04  d E =-.197174E+04
   4 F= -.19719179E+04 E0= -.19719179E+04  d E =-.197192E+04
   5 F= -.19719012E+04 E0= -.19719012E+04  d E =-.197190E+04
   6 F= -.19719332E+04 E0= -.19719332E+04  d E =-.197193E+04
   7 F= -.19719296E+04 E0= -.19719296E+04  d E =-.197193E+04
   8 F= -.19719379E+04 E0= -.19719379E+04  d E =-.197194E+04
   9 F= -.19719386E+04 E0= -.19719386E+04  d E =-.197194E+04
  10 F= -.19719404E+04 E0= -.19719404E+04  d E =-.197194E+04
  11 F= -.19719411E+04 E0= -.19719411E+04  d E =-.197194E+04
  12 F= -.19719423E+04 E0= -.19719423E+04  d E =-.197194E+04
  13 F= -.19719414E+04 E0= -.19719414E+04  d E =-.197194E+04
  14 F= -.19719429E+04 E0= -.19719429E+04  d E =-.197194E+04
   1 F= -.19719418E+04 E0= -.19719418E+04  d E =-.275125E-27

       N       E                     dE             d eps       ncg     rms          rms(c)
...
DAV:   2    -0.197199007745E+04    0.85490E-01   -0.46823E-01   832   0.164E+00    0.135E+00
DAV:   3    -0.197194794258E+04    0.42135E-01   -0.78552E-02   880   0.831E-01    0.754E-01
DAV:   4    -0.197194189976E+04    0.60428E-02   -0.81164E-02   968   0.686E-01    0.332E-01
DAV:   5    -0.197194200647E+04   -0.10671E-03   -0.16197E-02   952   0.286E-01    0.209E-01
DAV:   6    -0.197194188119E+04    0.12528E-03   -0.41486E-03   840   0.138E-01    0.105E-01
DAV:   7    -0.197194180210E+04    0.79092E-04   -0.48009E-04   464   0.574E-02
   1 F= -.19719418E+04 E0= -.19719418E+04  d E =-.275125E-27

  free  energy   TOTEN  =     -1971.94180210 eV
  energy  without entropy=    -1971.94180210  energy(sigma->0) =    -1971.94180210
```

At this charge every ion could keep its nominal one. It started from the perfect crystal's positions, slightly shaken. In 16 steps F fell by 0.77 eV, E0 ended at −1971.9418 eV, and the largest force ended at 0.069 eV/Å. Its electrons are even in number, and this run had no unpaired spins. The relaxation and the second sampling of k took 29 min of wall time on 16 CPU cores.

Its atoms are O 1 to 72, K 73 to 80, Ag 81 to 84, Sb 85 to 107, W 108, Hg 109 to 116 and Tl 117 to 120. These are the relaxed atoms nearest to the defect, and any others that moved far.

| Atom | From the defect (Å) | Offset x, y, z (Å) | Moved (Å) |
|---|---|---|---|
| W108 (the defect's) | 0.00 | 0.00 0.00 0.00 | 0.02 |
| O37 | 1.86 | −1.79 0.53 0.00 | 0.13 |
| O12 | 1.89 | 0.47 1.21 −1.37 | 0.13 |
| O10 | 1.90 | 0.46 1.22 1.38 | 0.13 |
| O6 | 1.94 | −0.40 −1.34 1.35 | 0.07 |
| O4 | 1.94 | −0.41 −1.34 −1.35 | 0.06 |
| O7 | 1.95 | 1.83 −0.68 0.00 | 0.09 |
| Sb88 | 3.66 | 1.91 2.51 1.84 | 0.03 |
| Sb93 | 3.67 | 1.92 2.52 −1.85 | 0.03 |
| Sb99 | 3.68 | −3.68 −0.07 0.01 | 0.05 |
| Sb86 | 3.70 | −1.78 −2.68 1.82 | 0.00 |
| Sb96 | 3.70 | −1.75 −2.70 −1.83 | 0.01 |
| Sb87 | 3.73 | 3.73 −0.05 0.01 | 0.01 |
| O8 | 3.75 | 1.86 3.26 0.00 | 0.03 |

VASP's levels round the last filled one were these, in eV.

```
 k-point     1 :       0.1470   -0.1470    0.2920
  band No.  band energies     occupation
    395       2.9958      2.00000
    396       3.0346      2.00000
    397       3.1290      2.00000
    398       3.2348      2.00000
    399       3.5814      2.00000
    400       3.6570      2.00000
    401       5.5134      0.00000
    402       5.7217      0.00000
    403       5.8883      0.00000
    404       6.0099      0.00000
    405       6.1661      0.00000
    406       6.2398      0.00000
```

The mean potential at the atoms differs from the perfect cell's so that +0.096 eV is added to each, and the perfect cell's highest filled level, 3.748 eV, is taken away. The shares are from VASP's projections on the atoms.

| Band | Level (eV) | Filling | Atoms spanned | Largest shares |
|---|---|---|---|---|
| 400 | 0.01 | 1.00 | 21.2 | Ag84 12%, Hg113 9%, Hg114 8% |
| 401 | 1.86 | 0.00 | 35 | W108 14%, Hg109 4%, Hg113 3% |

VASP's potentials at the atoms were these, in eV.

```
       1 -74.0166       2 -74.2817       3 -74.2664       4 -74.5549       5 -74.4709
       6 -74.5156       7 -74.4339       8 -74.4676       9 -74.0694      10 -74.7166
      11 -74.1362      12 -74.6812      13 -74.3340      14 -74.1977      15 -74.1390
      16 -74.4240      17 -74.5984      18 -74.2184      19 -74.5779      20 -74.2647
      21 -74.4675      22 -74.2436      23 -74.1667      24 -74.4659      25 -74.1266
      26 -74.1436      27 -74.4346      28 -74.3364      29 -74.1099      30 -74.4001
      31 -74.5048      32 -74.1173      33 -74.0703      34 -74.4261      35 -74.1696
      36 -74.1169      37 -74.7651      38 -74.4173      39 -74.3215      40 -74.2673
      41 -74.4904      42 -74.2488      43 -74.3988      44 -74.4026      45 -74.0953
      46 -74.2426      47 -74.1523      48 -74.1673      49 -74.3397      50 -74.1337
      51 -74.1957      52 -74.4861      53 -74.6437      54 -74.3295      55 -74.5960
      56 -74.1248      57 -74.4288      58 -74.1567      59 -74.1225      60 -74.5311
      61 -74.1610      62 -74.0767      63 -74.4039      64 -74.2149      65 -74.0674
      66 -74.3124      67 -74.5118      68 -74.2611      69 -74.1182      70 -74.5204
      71 -74.1309      72 -74.2122      73 -11.4322      74 -11.2280      75 -11.4582
      76 -11.2319      77 -11.3065      78 -11.2851      79 -11.3477      80 -11.3016
      81 -78.0622      82 -78.0360      83 -77.9912      84 -78.0065      85 -94.3707
      86 -94.4845      87 -94.3299      88 -94.4509      89 -94.2881      90 -94.4269
      91 -94.4734      92 -94.3677      93 -94.3970      94 -94.4157      95 -94.3645
      96 -94.4662      97 -94.3915      98 -94.2985      99 -94.4362     100 -94.3767
     101 -94.3830     102 -94.4774     103 -94.4868     104 -94.2799     105 -94.3193
     106 -94.3514     107 -94.3557     108 -49.2863     109 -43.7395     110 -43.7136
     111 -43.6588     112 -43.6301     113 -43.7092     114 -43.6909     115 -43.7319
     116 -43.6864     117 -90.2088     118 -90.1678     119 -90.0262     120 -89.9909
```

The point-charge model gives +0.096 eV for the images. Beyond 6.36 Å the 47 far atoms' potentials differ from the model's by +0.085 V, with a scatter of 0.022 V. So E_corr = 0.096 − (+1)(0.085) = +0.012 eV.

E_defect − E_perfect = −1971.9418 − (−1938.6861) = −33.256 eV.

With the second sampling of k the same atoms gave this.

```
   1 F= -.19719396E+04 E0= -.19719396E+04  d E =-.893193E-25
```

There the difference is −1971.9396 − (−1938.7025) = −33.237 eV. The error bar is √(0.019² + 0.022² + 0.002²), which is rounded to 0.03 eV.

Against the pure elements, with E_F = 0, E_f = −33.256 + (0.012) + (−25.543) − (−51.384) + (+1)(3.436) = −3.97 ± 0.03 eV. It becomes −3.97 + (−2.13) − (−4.84) = −1.26 eV when fixed by the rival phases.

##### Charge 0

VASP printed this energy after each step of the relaxation, in eV, and then these last iterations.

```
   1 F= -.19652406E+04 E0= -.19652406E+04  d E =-.108659E-11  mag=     0.9996
   1 F= -.19656462E+04 E0= -.19656461E+04  d E =-.196565E+04  mag=     0.9980
   2 F= -.19662928E+04 E0= -.19662928E+04  d E =-.196629E+04  mag=     0.9996
   3 F= -.19663279E+04 E0= -.19663279E+04  d E =-.196633E+04  mag=     1.0000
   4 F= -.19664163E+04 E0= -.19664162E+04  d E =-.196642E+04  mag=     0.9991
   5 F= -.19664060E+04 E0= -.19664059E+04  d E =-.196641E+04  mag=     0.9969
   6 F= -.19664453E+04 E0= -.19664453E+04  d E =-.196645E+04  mag=     0.9991
   7 F= -.19664387E+04 E0= -.19664387E+04  d E =-.196644E+04  mag=     0.9991
   8 F= -.19664523E+04 E0= -.19664523E+04  d E =-.196645E+04  mag=     0.9990
   9 F= -.19664485E+04 E0= -.19664485E+04  d E =-.196645E+04  mag=     0.9987
  10 F= -.19664558E+04 E0= -.19664558E+04  d E =-.196646E+04  mag=     0.9991
  11 F= -.19664557E+04 E0= -.19664556E+04  d E =-.196646E+04  mag=     0.9992
  12 F= -.19664580E+04 E0= -.19664580E+04  d E =-.196646E+04  mag=     0.9993
  13 F= -.19664568E+04 E0= -.19664568E+04  d E =-.196646E+04  mag=     0.9995
  14 F= -.19664599E+04 E0= -.19664599E+04  d E =-.196646E+04  mag=     0.9995
  15 F= -.19664596E+04 E0= -.19664596E+04  d E =-.196646E+04  mag=     0.9996
  16 F= -.19664608E+04 E0= -.19664608E+04  d E =-.196646E+04  mag=     0.9996
   1 F= -.19664598E+04 E0= -.19664597E+04  d E =-.184895E-04  mag=     0.9997

       N       E                     dE             d eps       ncg     rms          rms(c)
...
DAV:   3    -0.196646557403E+04    0.42682E-01   -0.63052E-02  1752   0.774E-01    0.679E-01
DAV:   4    -0.196646028108E+04    0.52930E-02   -0.94022E-02  2000   0.742E-01    0.326E-01
DAV:   5    -0.196646054432E+04   -0.26323E-03   -0.19009E-02  1808   0.290E-01    0.265E-01
DAV:   6    -0.196646010848E+04    0.43583E-03   -0.91795E-03  1688   0.188E-01    0.116E-01
DAV:   7    -0.196645984422E+04    0.26427E-03   -0.91048E-04  1104   0.744E-02    0.814E-02
DAV:   8    -0.196645975042E+04    0.93791E-04   -0.52732E-04  1032   0.958E-02
   1 F= -.19664598E+04 E0= -.19664597E+04  d E =-.184895E-04  mag=     0.9997

  free  energy   TOTEN  =     -1966.45975042 eV
  energy  without entropy=    -1966.45973193  energy(sigma->0) =    -1966.45974118
```

It has 1 electron more than the nominal charges would give. It started from PET-MAD's structure, with the bonds round one or two ions bent to hold the extra charge, slightly shaken. In 18 steps F fell by 1.22 eV, E0 ended at −1966.4597 eV, and the largest force ended at 0.071 eV/Å. The cell's moment is 1.00 μB. The relaxation and the second sampling of k took 43 min of wall time on 16 CPU cores.

Its atoms are O 1 to 72, K 73 to 80, Ag 81 to 84, Sb 85 to 107, W 108, Hg 109 to 116 and Tl 117 to 120. These are the relaxed atoms nearest to the defect, and any others that moved far or hold much spin, with the moments that VASP found in their spheres.

| Atom | From the defect (Å) | Offset x, y, z (Å) | Moved (Å) | Moment (μB) |
|---|---|---|---|---|
| W108 (the defect's) | 0.00 | 0.00 0.00 0.00 | 0.02 | 0.16 |
| O37 | 1.88 | −1.79 0.57 0.02 | 0.10 | 0.01 |
| O12 | 1.90 | 0.44 1.22 −1.39 | 0.11 | 0.00 |
| O10 | 1.92 | 0.42 1.23 1.41 | 0.10 | 0.00 |
| O4 | 1.94 | −0.40 −1.34 −1.35 | 0.06 | 0.00 |
| O7 | 1.95 | 1.83 −0.66 0.00 | 0.10 | −0.01 |
| O6 | 1.95 | −0.39 −1.34 1.35 | 0.06 | 0.00 |
| Sb88 | 3.64 | 1.89 2.51 1.84 | 0.01 | 0.01 |
| Sb93 | 3.65 | 1.90 2.52 −1.84 | 0.02 | 0.01 |
| Sb99 | 3.67 | −3.67 −0.05 0.02 | 0.03 | 0.01 |
| Sb86 | 3.70 | −1.79 −2.67 1.83 | 0.01 | 0.01 |
| Sb96 | 3.70 | −1.77 −2.69 −1.83 | 0.01 | 0.01 |
| O8 | 3.74 | 1.84 3.25 0.00 | 0.02 | 0.01 |
| Sb87 | 3.74 | 3.74 −0.04 0.01 | 0.01 | 0.01 |

VASP's levels round the last filled one were these, in eV.

```
 spin component 1
 k-point     1 :       0.1470   -0.1470    0.2920
  band No.  band energies     occupation
    396       3.0120      1.00000
    397       3.1485      1.00000
    398       3.2312      1.00000
    399       3.5953      1.00000
    400       3.6588      1.00000
    401       5.4329      0.99983
    402       5.6463      0.00000
    403       5.8437      0.00000
    404       5.9872      0.00000
    405       6.1479      0.00000
    406       6.2330      0.00000
    407       6.4155      0.00000
 spin component 2
 k-point     1 :       0.1470   -0.1470    0.2920
  band No.  band energies     occupation
    395       2.9821      1.00000
    396       3.0178      1.00000
    397       3.1606      1.00000
    398       3.2445      1.00000
    399       3.6144      1.00000
    400       3.6850      1.00000
    401       5.5342      0.00017
    402       5.7246      0.00000
    403       5.8884      0.00000
    404       6.0547      0.00000
    405       6.1777      0.00000
    406       6.2814      0.00000
```

The mean potential at the atoms differs from the perfect cell's so that +0.078 eV is added to each, and the perfect cell's highest filled level, 3.748 eV, is taken away. The shares are from VASP's projections on the atoms.

| Spin | Band | Level (eV) | Filling | Atoms spanned | Largest shares |
|---|---|---|---|---|---|
| up | 401 | 1.76 | 1.00 | 23.8 | W108 15%, Hg109 9%, Hg110 7% |
| up | 402 | 1.98 | 0.00 | 21.4 | Hg110 14%, Hg109 12%, W108 7% |
| down | 400 | 0.01 | 1.00 | 23.3 | Ag82 10%, Hg109 8%, Hg110 8% |
| down | 401 | 1.86 | 0.00 | 42.6 | W108 10%, Hg109 6%, Hg110 4% |

E_defect − E_perfect = −1966.4597 − (−1938.6861) = −27.774 eV.

With the second sampling of k the same atoms gave this.

```
   1 F= -.19664254E+04 E0= -.19664254E+04  d E =-.213286E-11  mag=     1.0000
```

There the difference is −1966.4254 − (−1938.7025) = −27.723 eV. The error bar is √(0.051² + 0.002²), which is rounded to 0.05 eV.

Against the pure elements, with E_F = 0, E_f = −27.774 + (−25.543) − (−51.384) = −1.93 ± 0.05 eV. It becomes −1.93 + (−2.13) − (−4.84) = 0.78 eV when fixed by the rival phases.

##### Charge −1

VASP printed this energy after each step of the relaxation, in eV, and then these last iterations.

```
   1 F= -.19609310E+04 E0= -.19609310E+04  d E =-.676482E-12
   1 F= -.19609431E+04 E0= -.19609431E+04  d E =-.196094E+04
   2 F= -.19609535E+04 E0= -.19609535E+04  d E =-.196095E+04
   3 F= -.19609569E+04 E0= -.19609569E+04  d E =-.196096E+04
   4 F= -.19609654E+04 E0= -.19609654E+04  d E =-.196097E+04
   5 F= -.19609754E+04 E0= -.19609754E+04  d E =-.196098E+04
   6 F= -.19609873E+04 E0= -.19609873E+04  d E =-.196099E+04
   7 F= -.19610107E+04 E0= -.19610107E+04  d E =-.196101E+04
   8 F= -.19610472E+04 E0= -.19610472E+04  d E =-.196105E+04
   9 F= -.19611018E+04 E0= -.19611018E+04  d E =-.196110E+04
  10 F= -.19612393E+04 E0= -.19612393E+04  d E =-.196124E+04
  11 F= -.19611516E+04 E0= -.19611516E+04  d E =-.196115E+04
  12 F= -.19613188E+04 E0= -.19613188E+04  d E =-.196132E+04
  13 F= -.19614895E+04 E0= -.19614895E+04  d E =-.196149E+04
  14 F= -.19614559E+04 E0= -.19614559E+04  d E =-.196146E+04
  15 F= -.19615635E+04 E0= -.19615635E+04  d E =-.196156E+04
  16 F= -.19616220E+04 E0= -.19616220E+04  d E =-.196162E+04
  17 F= -.19616306E+04 E0= -.19616306E+04  d E =-.196163E+04
  18 F= -.19616603E+04 E0= -.19616603E+04  d E =-.196166E+04
  19 F= -.19616643E+04 E0= -.19616643E+04  d E =-.196166E+04
  20 F= -.19616775E+04 E0= -.19616775E+04  d E =-.196168E+04
  21 F= -.19616785E+04 E0= -.19616785E+04  d E =-.196168E+04
  22 F= -.19616849E+04 E0= -.19616849E+04  d E =-.196168E+04
  23 F= -.19616849E+04 E0= -.19616849E+04  d E =-.196168E+04
  24 F= -.19616885E+04 E0= -.19616885E+04  d E =-.196169E+04
   1 F= -.19616890E+04 E0= -.19616890E+04  d E =-.347311E-25

       N       E                     dE             d eps       ncg     rms          rms(c)
...
DAV:   2    -0.196174187894E+04    0.12511E+00   -0.73019E-01   840   0.205E+00    0.164E+00
DAV:   3    -0.196169570669E+04    0.46172E-01   -0.12396E-01  1024   0.991E-01    0.965E-01
DAV:   4    -0.196168984685E+04    0.58598E-02   -0.11742E-01  1016   0.903E-01    0.433E-01
DAV:   5    -0.196168967275E+04    0.17410E-03   -0.26742E-02   920   0.363E-01    0.296E-01
DAV:   6    -0.196168924699E+04    0.42576E-03   -0.12662E-02   856   0.249E-01    0.123E-01
DAV:   7    -0.196168903781E+04    0.20917E-03   -0.15210E-03   752   0.103E-01
   1 F= -.19616890E+04 E0= -.19616890E+04  d E =-.347311E-25

  free  energy   TOTEN  =     -1961.68903781 eV
  energy  without entropy=    -1961.68903781  energy(sigma->0) =    -1961.68903781
```

It has 2 electrons more than the nominal charges would give. It started from the neutral state's atoms. In 26 steps F fell by 0.76 eV, E0 ended at −1961.6890 eV, and the largest force ended at 0.080 eV/Å. Its electrons are even in number, and this run had no unpaired spins. The relaxation and the second sampling of k took 36 min of wall time on 16 CPU cores.

Its atoms are O 1 to 72, K 73 to 80, Ag 81 to 84, Sb 85 to 107, W 108, Hg 109 to 116 and Tl 117 to 120. These are the relaxed atoms nearest to the defect, and any others that moved far.

| Atom | From the defect (Å) | Offset x, y, z (Å) | Moved (Å) |
|---|---|---|---|
| W108 (the defect's) | 0.00 | 0.00 0.00 0.00 | 0.05 |
| O12 | 1.90 | 0.47 1.28 −1.32 | 0.23 |
| O37 | 1.90 | −1.80 0.62 0.00 | 0.11 |
| O7 | 1.91 | 1.80 −0.64 0.01 | 0.09 |
| O4 | 1.92 | −0.52 −1.28 −1.32 | 0.16 |
| O6 | 1.93 | −0.43 −1.29 1.36 | 0.05 |
| O10 | 1.93 | 0.40 1.25 1.42 | 0.06 |
| Sb88 | 3.63 | 1.87 2.54 1.80 | 0.01 |
| Tl118 | 3.65 | −0.10 0.12 −3.65 | 1.25 |
| Sb86 | 3.68 | −1.81 −2.65 1.80 | 0.02 |
| Sb99 | 3.68 | −3.68 0.00 −0.01 | 0.02 |
| Sb93 | 3.70 | 1.90 2.57 −1.87 | 0.05 |
| Tl117 | 3.71 | 0.88 −0.73 3.53 | 0.10 |
| Sb87 | 3.73 | 3.73 −0.02 −0.02 | 0.03 |
| Hg109 | 3.81 | 1.84 −1.94 −2.72 | 1.92 |
| Hg110 | 4.36 | 1.05 −4.21 −0.39 | 0.85 |

These pairs are much closer than any of their kind in the perfect crystal: Hg–Tl at 2.98 Å, K–Hg at 3.16 Å and K–Hg at 3.18 Å.

VASP's levels round the last filled one were these, in eV.

```
 k-point     1 :       0.1470   -0.1470    0.2920
  band No.  band energies     occupation
    396       3.1592      2.00000
    397       3.2188      2.00000
    398       3.2535      2.00000
    399       3.6108      2.00000
    400       3.9425      2.00000
    401       4.2696      2.00000
    402       5.5172      0.00000
    403       5.7987      0.00000
    404       5.9753      0.00000
    405       6.1850      0.00000
    406       6.2334      0.00000
    407       6.3767      0.00000
```

The mean potential at the atoms differs from the perfect cell's so that +0.104 eV is added to each, and the perfect cell's highest filled level, 3.748 eV, is taken away. The shares are from VASP's projections on the atoms.

| Band | Level (eV) | Filling | Atoms spanned | Largest shares |
|---|---|---|---|---|
| 400 | 0.30 | 1.00 | 7.1 | Hg109 33%, Tl118 15%, O5 6% |
| 401 | 0.63 | 1.00 | 7.6 | Hg110 27%, Ag82 17%, Ag81 14% |
| 402 | 1.87 | 0.00 | 37.9 | W108 12%, Hg113 4%, Hg114 3% |

VASP's potentials at the atoms were these, in eV.

```
       1 -73.9871       2 -74.3548       3 -74.3123       4 -74.7030       5 -74.0706
       6 -74.5833       7 -74.4908       8 -74.5821       9 -74.1274      10 -74.5082
      11 -74.1100      12 -74.7584      13 -74.3161      14 -74.2891      15 -74.1193
      16 -74.4586      17 -74.4269      18 -74.2839      19 -74.5737      20 -74.2343
      21 -74.1221      22 -74.3421      23 -74.1888      24 -74.4614      25 -74.1962
      26 -74.2972      27 -74.5169      28 -74.3985      29 -74.2094      30 -74.4796
      31 -74.5853      32 -74.2259      33 -74.1735      34 -74.2320      35 -74.3404
      36 -74.2514      37 -74.4622      38 -74.3638      39 -74.3212      40 -74.2846
      41 -74.5731      42 -74.3455      43 -74.4166      44 -74.0658      45 -74.1084
      46 -74.2990      47 -74.1627      48 -74.2531      49 -74.4427      50 -74.1512
      51 -74.3125      52 -74.4361      53 -74.6976      54 -74.3363      55 -74.6774
      56 -74.1853      57 -74.5403      58 -74.2297      59 -74.2155      60 -74.5774
      61 -74.2556      62 -74.1000      63 -74.4108      64 -74.2305      65 -74.1790
      66 -74.3598      67 -74.6069      68 -74.2520      69 -74.2287      70 -74.5890
      71 -74.1709      72 -74.2785      73 -11.2661      74 -11.4774      75 -11.5792
      76 -11.1999      77 -11.5318      78 -11.4782      79 -11.3090      80 -11.2196
      81 -77.6154      82 -77.5821      83 -78.1152      84 -78.0043      85 -94.3811
      86 -94.4867      87 -94.3462      88 -94.4976      89 -94.4061      90 -94.4965
      91 -94.4564      92 -94.4669      93 -94.5346      94 -94.5242      95 -94.4829
      96 -94.5790      97 -94.4697      98 -94.3771      99 -94.4629     100 -94.3704
     101 -94.4855     102 -94.5701     103 -94.6003     104 -94.3930     105 -94.3600
     106 -94.4431     107 -94.4816     108 -49.2284     109 -42.6021     110 -42.6397
     111 -43.5837     112 -43.5909     113 -43.8305     114 -43.7933     115 -43.7767
     116 -43.7370     117 -90.2915     118 -89.6116     119 -90.1940     120 -90.1360
```

The point-charge model gives +0.096 eV for the images. Beyond 6.36 Å the 47 far atoms' potentials differ from the model's by +0.068 V, with a scatter of 0.088 V. So E_corr = 0.096 − (−1)(0.068) = +0.164 eV.

E_defect − E_perfect = −1961.6890 − (−1938.6861) = −23.003 eV.

With the second sampling of k the same atoms gave this.

```
   1 F= -.19616764E+04 E0= -.19616764E+04  d E =-.371421E-23
```

There the difference is −1961.6764 − (−1938.7025) = −22.974 eV. The error bar is √(0.029² + 0.088² + 0.002²), which is rounded to 0.09 eV.

Against the pure elements, with E_F = 0, E_f = −23.003 + (0.164) + (−25.543) − (−51.384) + (−1)(3.436) = −0.43 ± 0.09 eV. It becomes −0.43 + (−2.13) − (−4.84) = 2.28 eV when fixed by the rival phases.

##### Charge −1, another start, with two parallel spins

VASP printed this energy after each step of the relaxation, in eV, and then these last iterations.

```
   1 F= -.19607899E+04 E0= -.19607899E+04  d E =-.286860E-10  mag=     2.0000
   1 F= -.19608477E+04 E0= -.19608477E+04  d E =-.196085E+04  mag=     2.0000
   2 F= -.19608792E+04 E0= -.19608792E+04  d E =-.196088E+04  mag=     2.0000
   3 F= -.19608855E+04 E0= -.19608855E+04  d E =-.196089E+04  mag=     2.0000
   4 F= -.19608955E+04 E0= -.19608955E+04  d E =-.196090E+04  mag=     2.0000
   5 F= -.19609045E+04 E0= -.19609045E+04  d E =-.196090E+04  mag=     2.0000
   6 F= -.19609096E+04 E0= -.19609096E+04  d E =-.196091E+04  mag=     2.0000
   7 F= -.19609123E+04 E0= -.19609123E+04  d E =-.196091E+04  mag=     2.0000
   8 F= -.19609142E+04 E0= -.19609142E+04  d E =-.196091E+04  mag=     2.0000
   9 F= -.19609150E+04 E0= -.19609150E+04  d E =-.196091E+04  mag=     2.0000
  10 F= -.19609159E+04 E0= -.19609159E+04  d E =-.196092E+04  mag=     2.0000
  11 F= -.19609167E+04 E0= -.19609167E+04  d E =-.196092E+04  mag=     2.0000
  12 F= -.19609172E+04 E0= -.19609172E+04  d E =-.196092E+04  mag=     2.0000
   1 F= -.19609170E+04 E0= -.19609170E+04  d E =-.555756E-20  mag=     2.0000

       N       E                     dE             d eps       ncg     rms          rms(c)
...
DAV:   2    -0.196094181144E+04    0.42502E-01   -0.26078E-01  1712   0.125E+00    0.899E-01
DAV:   3    -0.196092106780E+04    0.20744E-01   -0.41764E-02  1792   0.619E-01    0.549E-01
DAV:   4    -0.196091755677E+04    0.35110E-02   -0.51008E-02  2024   0.572E-01    0.257E-01
DAV:   5    -0.196091755652E+04    0.24586E-06   -0.10460E-02  1760   0.218E-01    0.192E-01
DAV:   6    -0.196091724566E+04    0.31087E-03   -0.61715E-03  1696   0.157E-01    0.831E-02
DAV:   7    -0.196091702784E+04    0.21781E-03   -0.56260E-04   944   0.711E-02
   1 F= -.19609170E+04 E0= -.19609170E+04  d E =-.555756E-20  mag=     2.0000

  free  energy   TOTEN  =     -1960.91702784 eV
  energy  without entropy=    -1960.91702784  energy(sigma->0) =    -1960.91702784
```

It has 2 electrons more than the nominal charges would give. It started from the neutral state's atoms. In 14 steps F fell by 0.13 eV, E0 ended at −1960.9170 eV, and the largest force ended at 0.024 eV/Å. The cell's moment was held at 2.00 μB. The relaxation and the second sampling of k took 51 min of wall time on 16 CPU cores.

Its atoms are O 1 to 72, K 73 to 80, Ag 81 to 84, Sb 85 to 107, W 108, Hg 109 to 116 and Tl 117 to 120. These are the relaxed atoms nearest to the defect, and any others that moved far or hold much spin, with the moments that VASP found in their spheres.

| Atom | From the defect (Å) | Offset x, y, z (Å) | Moved (Å) | Moment (μB) |
|---|---|---|---|---|
| W108 (the defect's) | 0.00 | 0.00 0.00 0.00 | 0.03 | 0.22 |
| O37 | 1.88 | −1.79 0.58 0.03 | 0.10 | 0.00 |
| O12 | 1.91 | 0.45 1.20 −1.42 | 0.09 | 0.00 |
| O10 | 1.91 | 0.41 1.24 1.40 | 0.09 | 0.01 |
| O7 | 1.94 | 1.83 −0.65 0.04 | 0.12 | 0.01 |
| O4 | 1.95 | −0.45 −1.32 −1.36 | 0.09 | 0.00 |
| O6 | 1.95 | −0.39 −1.36 1.35 | 0.06 | 0.00 |
| Sb88 | 3.63 | 1.88 2.51 1.83 | 0.02 | 0.02 |
| Sb93 | 3.66 | 1.90 2.52 −1.86 | 0.03 | 0.02 |
| Sb99 | 3.67 | −3.67 −0.05 0.01 | 0.02 | 0.01 |
| Tl118 | 3.69 | 0.73 −0.73 −3.54 | 0.14 | 0.05 |
| Sb86 | 3.70 | −1.79 −2.67 1.82 | 0.01 | 0.01 |
| Sb96 | 3.72 | −1.80 −2.69 −1.85 | 0.03 | 0.02 |
| O8 | 3.73 | 1.83 3.25 −0.02 | 0.02 | 0.01 |
| Hg109 | 3.81 | 2.02 −2.87 −1.50 | 0.46 | 0.24 |
| Ag81 | 3.83 | 2.08 −2.88 1.45 | 0.32 | 0.02 |
| Hg110 | 4.88 | 0.73 −4.83 0.04 | 0.10 | 0.14 |

VASP's levels round the last filled one were these, in eV.

```
 spin component 1
 k-point     1 :       0.1470   -0.1470    0.2920
  band No.  band energies     occupation
    397       3.1377      1.00000
    398       3.2278      1.00000
    399       3.6163      1.00000
    400       3.6924      1.00000
    401       5.2172      1.00000
    402       5.5212      1.00000
    403       5.7867      0.00000
    404       5.9893      0.00000
    405       6.1506      0.00000
    406       6.2201      0.00000
    407       6.4218      0.00000
    408       6.4633      0.00000
 spin component 2
 k-point     1 :       0.1470   -0.1470    0.2920
  band No.  band energies     occupation
    395       2.9722      1.00000
    396       3.0257      1.00000
    397       3.1579      1.00000
    398       3.2521      1.00000
    399       3.6504      1.00000
    400       3.7841      1.00000
    401       5.5336      0.00000
    402       5.6864      0.00000
    403       5.8705      0.00000
    404       6.0879      0.00000
    405       6.2025      0.00000
    406       6.2935      0.00000
```

The mean potential at the atoms differs from the perfect cell's so that +0.067 eV is added to each, and the perfect cell's highest filled level, 3.748 eV, is taken away. The shares are from VASP's projections on the atoms.

| Spin | Band | Level (eV) | Filling | Atoms spanned | Largest shares |
|---|---|---|---|---|---|
| up | 401 | 1.54 | 1.00 | 8.6 | Hg109 28%, Hg110 16%, Tl118 6% |
| up | 402 | 1.84 | 1.00 | 30 | W108 15%, Hg113 6%, Hg114 4% |
| up | 403 | 2.11 | 0.00 | 12.2 | Hg114 21%, Hg113 18%, O41 3% |
| down | 400 | 0.10 | 1.00 | 14.2 | Ag82 13%, Hg110 13%, Hg109 12% |
| down | 401 | 1.85 | 0.00 | 35.1 | Hg109 11%, W108 9%, Hg110 5% |

VASP's potentials at the atoms were these, in eV.

```
       1 -73.9782       2 -74.2959       3 -74.2732       4 -74.5385       5 -74.1558
       6 -74.4760       7 -74.3803       8 -74.4174       9 -74.0622      10 -74.4995
      11 -74.0552      12 -74.5728      13 -74.2418      14 -74.1540      15 -74.1469
      16 -74.4136      17 -74.4366      18 -74.2204      19 -74.5301      20 -74.2447
      21 -74.2510      22 -74.2275      23 -74.1490      24 -74.4338      25 -74.1940
      26 -74.1384      27 -74.4255      28 -74.3146      29 -74.1381      30 -74.3594
      31 -74.5100      32 -74.1624      33 -74.1244      34 -74.3518      35 -74.1392
      36 -74.1778      37 -74.5128      38 -74.3381      39 -74.2615      40 -74.2739
      41 -74.4049      42 -74.2693      43 -74.3141      44 -74.2245      45 -74.0791
      46 -74.2369      47 -74.1079      48 -74.1945      49 -74.3023      50 -74.1214
      51 -74.2001      52 -74.4096      53 -74.5449      54 -74.2748      55 -74.5945
      56 -74.1513      57 -74.4189      58 -74.1827      59 -74.1586      60 -74.4944
      61 -74.1680      62 -74.1006      63 -74.3821      64 -74.2480      65 -74.1302
      66 -74.3300      67 -74.5458      68 -74.2436      69 -74.1398      70 -74.4788
      71 -74.1153      72 -74.2033      73 -11.4993      74 -11.3647      75 -11.5862
      76 -11.2814      77 -11.4715      78 -11.4022      79 -11.4727      80 -11.4221
      81 -77.9889      82 -77.9328      83 -78.0516      84 -78.0003      85 -94.3477
      86 -94.4099      87 -94.2673      88 -94.3403      89 -94.3209      90 -94.4141
      91 -94.4125      92 -94.3445      93 -94.3460      94 -94.3854      95 -94.3765
      96 -94.4188      97 -94.3919      98 -94.2959      99 -94.3603     100 -94.3285
     101 -94.3423     102 -94.4263     103 -94.4603     104 -94.3117     105 -94.3156
     106 -94.3974     107 -94.3782     108 -48.9080     109 -42.9948     110 -43.1879
     111 -43.6230     112 -43.6052     113 -43.6026     114 -43.6179     115 -43.6962
     116 -43.6762     117 -90.2619     118 -90.1030     119 -90.1479     120 -90.1041
```

The point-charge model gives +0.096 eV for the images. Beyond 6.36 Å the 48 far atoms' potentials differ from the model's by +0.021 V, with a scatter of 0.055 V. So E_corr = 0.096 − (−1)(0.021) = +0.117 eV.

E_defect − E_perfect = −1960.9170 − (−1938.6861) = −22.231 eV.

With the second sampling of k the same atoms gave this.

```
   1 F= -.19608684E+04 E0= -.19608684E+04  d E =-.673134E-17  mag=     2.0000
```

There the difference is −1960.8684 − (−1938.7025) = −22.166 eV. The error bar is √(0.065² + 0.055² + 0.001²), which is rounded to 0.09 eV.

Against the pure elements, with E_F = 0, E_f = −22.231 + (0.117) + (−25.543) − (−51.384) + (−1)(3.436) = 0.29 ± 0.09 eV. It becomes 0.29 + (−2.13) − (−4.84) = 3.00 eV when fixed by the rival phases. The first start shown for this charge has a formation energy lower by 0.725 eV, and that one counts.

##### Its transition levels

Its lowest states cross where E_F = (−0.43 − (−3.97))/2 = 1.77 eV, from +1 to −1.

#### The Ba-on-K substitute, on site K2

##### Charge +1

VASP printed this energy after each step of the relaxation, in eV, and then these last iterations.

```
   1 F= -.19661983E+04 E0= -.19661983E+04  d E =-.138455E-16
   1 F= -.19664180E+04 E0= -.19664180E+04  d E =-.196642E+04
   2 F= -.19665690E+04 E0= -.19665690E+04  d E =-.196657E+04
   3 F= -.19665747E+04 E0= -.19665747E+04  d E =-.196657E+04
   4 F= -.19666393E+04 E0= -.19666393E+04  d E =-.196664E+04
   5 F= -.19666191E+04 E0= -.19666191E+04  d E =-.196662E+04
   6 F= -.19666508E+04 E0= -.19666508E+04  d E =-.196665E+04
   7 F= -.19666592E+04 E0= -.19666592E+04  d E =-.196666E+04
   8 F= -.19666606E+04 E0= -.19666606E+04  d E =-.196666E+04
   9 F= -.19666631E+04 E0= -.19666631E+04  d E =-.196666E+04
  10 F= -.19666637E+04 E0= -.19666637E+04  d E =-.196666E+04
  11 F= -.19666648E+04 E0= -.19666648E+04  d E =-.196666E+04
  12 F= -.19666649E+04 E0= -.19666649E+04  d E =-.196666E+04
  13 F= -.19666652E+04 E0= -.19666652E+04  d E =-.196667E+04
   1 F= -.19666649E+04 E0= -.19666649E+04  d E =-.526977E-12

       N       E                     dE             d eps       ncg     rms          rms(c)
...
DAV:   2    -0.196670071597E+04    0.10117E+00   -0.48695E-01   840   0.142E+00    0.151E+00
DAV:   3    -0.196666327877E+04    0.37437E-01   -0.12207E-01   984   0.936E-01    0.698E-01
DAV:   4    -0.196666633503E+04   -0.30563E-02   -0.73526E-02   920   0.573E-01    0.392E-01
DAV:   5    -0.196666500516E+04    0.13299E-02   -0.13748E-02  1136   0.293E-01    0.201E-01
DAV:   6    -0.196666512375E+04   -0.11860E-03   -0.45967E-03   856   0.137E-01    0.109E-01
DAV:   7    -0.196666489473E+04    0.22902E-03   -0.42520E-04   488   0.773E-02
   1 F= -.19666649E+04 E0= -.19666649E+04  d E =-.526977E-12

  free  energy   TOTEN  =     -1966.66489473 eV
  energy  without entropy=    -1966.66489473  energy(sigma->0) =    -1966.66489473
```

At this charge every ion could keep its nominal one. It started from the perfect crystal's positions, slightly shaken. In 15 steps F fell by 0.47 eV, E0 ended at −1966.6649 eV, and the largest force ended at 0.055 eV/Å. Its electrons are even in number, and this run had no unpaired spins. The relaxation and the second sampling of k took 33 min of wall time on 16 CPU cores.

Its atoms are O 1 to 72, K 73 to 79, Ag 80 to 83, Sb 84 to 107, Ba 108, Hg 109 to 116 and Tl 117 to 120. These are the relaxed atoms nearest to the defect, and any others that moved far.

| Atom | From the defect (Å) | Offset x, y, z (Å) | Moved (Å) |
|---|---|---|---|
| Ba108 (the defect's) | 0.00 | 0.00 0.00 0.00 | 0.40 |
| O11 | 2.59 | −1.21 0.82 −2.13 | 0.07 |
| O56 | 2.61 | 1.13 −2.35 0.08 | 0.06 |
| O69 | 2.70 | −1.12 0.83 2.31 | 0.05 |
| O3 | 2.76 | −0.39 −1.75 −2.10 | 0.06 |
| O65 | 2.84 | −0.30 −1.68 2.27 | 0.08 |
| O14 | 2.87 | −2.50 1.41 0.11 | 0.09 |
| K73 | 3.35 | 1.23 2.29 2.11 | 0.56 |
| O1 | 3.69 | 1.03 0.29 −3.53 | 0.05 |
| O42 | 3.69 | 2.48 −1.72 −2.13 | 0.05 |
| Sb87 | 3.70 | −0.79 −0.44 −3.59 | 0.04 |
| Sb97 | 3.71 | 1.10 −3.07 −1.77 | 0.03 |
| Tl117 | 3.77 | −3.61 −1.08 −0.03 | 0.04 |
| Sb104 | 3.79 | 1.12 −3.06 1.94 | 0.02 |

VASP's levels round the last filled one were these, in eV.

```
 k-point     1 :       0.1470   -0.1470    0.2920
  band No.  band energies     occupation
    396       3.2186      2.00000
    397       3.2503      2.00000
    398       3.4235      2.00000
    399       3.4612      2.00000
    400       3.8097      2.00000
    401       3.8861      2.00000
    402       5.8092      0.00000
    403       5.9451      0.00000
    404       6.0890      0.00000
    405       6.3563      0.00000
    406       6.4073      0.00000
    407       6.5184      0.00000
```

The mean potential at the atoms differs from the perfect cell's so that −0.119 eV is added to each, and the perfect cell's highest filled level, 3.748 eV, is taken away. The shares are from VASP's projections on the atoms.

| Band | Level (eV) | Filling | Atoms spanned | Largest shares |
|---|---|---|---|---|
| 401 | 0.02 | 1.00 | 24.3 | Ag83 10%, Ag81 8%, Hg114 7% |
| 402 | 1.94 | 0.00 | 82.7 | none above 3% |

VASP's potentials at the atoms were these, in eV.

```
       1 -73.8252       2 -74.1845       3 -74.2130       4 -74.0919       5 -74.3184
       6 -74.0973       7 -74.1339       8 -74.2786       9 -73.8920      10 -74.1191
      11 -74.1319      12 -74.0905      13 -74.1119      14 -74.1104      15 -73.9639
      16 -74.2005      17 -74.4184      18 -73.9658      19 -74.4149      20 -73.9424
      21 -74.2401      22 -73.9610      23 -73.9592      24 -74.2783      25 -73.9695
      26 -73.9593      27 -74.2447      28 -74.0293      29 -73.8714      30 -74.1640
      31 -74.3496      32 -73.9620      33 -73.9191      34 -74.2463      35 -73.9643
      36 -73.9568      37 -73.7800      38 -74.1082      39 -74.0201      40 -74.0813
      41 -74.2264      42 -74.0802      43 -74.0750      44 -74.2374      45 -73.8040
      46 -74.0869      47 -73.8601      48 -73.9871      49 -74.0968      50 -73.9924
      51 -73.9920      52 -74.2188      53 -74.4392      54 -73.9924      55 -74.3527
      56 -74.1365      57 -74.2596      58 -73.9768      59 -74.0043      60 -74.2868
      61 -73.9507      62 -73.9622      63 -74.2403      64 -74.0419      65 -74.0675
      66 -74.1122      67 -74.3282      68 -73.9515      69 -74.1391      70 -74.2399
      71 -73.9552      72 -73.9931      73 -11.1633      74 -11.1878      75 -11.2217
      76 -11.0752      77 -11.2043      78 -11.1313      79 -11.1286      80 -77.8172
      81 -77.7797      82 -77.7967      83 -77.7970      84 -94.1954      85 -94.1920
      86 -94.1398      87 -94.1876      88 -94.2459      89 -94.1020      90 -94.2310
      91 -94.2668      92 -94.0956      93 -94.1646      94 -94.1958      95 -94.1624
      96 -94.1809      97 -94.2635      98 -94.1139      99 -94.0822     100 -94.1591
     101 -94.1706     102 -94.2427     103 -94.2776     104 -94.1672     105 -94.1259
     106 -94.1943     107 -94.2318     108 -39.4588     109 -43.5177     110 -43.4949
     111 -43.5298     112 -43.4314     113 -43.4963     114 -43.4740     115 -43.4303
     116 -43.4029     117 -89.9332     118 -89.7687     119 -89.9713     120 -89.8174
```

The point-charge model gives +0.096 eV for the images. Beyond 6.36 Å the 42 far atoms' potentials differ from the model's by −0.104 V, with a scatter of 0.037 V. So E_corr = 0.096 − (+1)(−0.104) = +0.201 eV.

E_defect − E_perfect = −1966.6649 − (−1938.6861) = −27.979 eV.

With the second sampling of k the same atoms gave this.

```
   1 F= -.19666805E+04 E0= -.19666805E+04  d E =-.652894E-13
```

There the difference is −1966.6805 − (−1938.7025) = −27.978 eV. The error bar is √(0.001² + 0.037² + 0.001²), which is rounded to 0.04 eV.

Against the pure elements, with E_F = 0, E_f = −27.979 + (0.201) + (−5.710) − (−26.195) + (+1)(3.436) = −3.86 ± 0.04 eV. It becomes −3.86 + (−3.01) − (−4.14) = −2.73 eV when fixed by the rival phases.

##### Charge 0

VASP printed this energy after each step of the relaxation, in eV, and then these last iterations.

```
   1 F= -.19603029E+04 E0= -.19602974E+04  d E =-.111280E-01  mag=     0.1271
   1 F= -.19600963E+04 E0= -.19600910E+04  d E =-.196010E+04  mag=     0.2468
   2 F= -.19607096E+04 E0= -.19607040E+04  d E =-.196071E+04  mag=     0.0674
   3 F= -.19607139E+04 E0= -.19607085E+04  d E =-.196071E+04  mag=     0.2279
   4 F= -.19608520E+04 E0= -.19608467E+04  d E =-.196085E+04  mag=     0.2531
   5 F= -.19608490E+04 E0= -.19608440E+04  d E =-.196085E+04  mag=     0.3701
   6 F= -.19608624E+04 E0= -.19608576E+04  d E =-.196086E+04  mag=     0.4247
   7 F= -.19608593E+04 E0= -.19608547E+04  d E =-.196086E+04  mag=     0.4551
   8 F= -.19608657E+04 E0= -.19608616E+04  d E =-.196087E+04  mag=     0.5724
   9 F= -.19608640E+04 E0= -.19608604E+04  d E =-.196086E+04  mag=     0.6592
  10 F= -.19608677E+04 E0= -.19608645E+04  d E =-.196087E+04  mag=     0.7067
  11 F= -.19608660E+04 E0= -.19608631E+04  d E =-.196087E+04  mag=     0.7436
  12 F= -.19608690E+04 E0= -.19608662E+04  d E =-.196087E+04  mag=     0.7658
   1 F= -.19608676E+04 E0= -.19608650E+04  d E =-.518374E-02  mag=     0.7897

       N       E                     dE             d eps       ncg     rms          rms(c)
...
DAV:   2    -0.196094529304E+04    0.13119E+00   -0.78445E-01  1704   0.204E+00    0.167E+00
DAV:   3    -0.196087852226E+04    0.66771E-01   -0.11658E-01  1960   0.106E+00    0.898E-01
DAV:   4    -0.196086845491E+04    0.10067E-01   -0.16152E-01  1992   0.101E+00    0.458E-01
DAV:   5    -0.196086842177E+04    0.33138E-04   -0.34045E-02  1944   0.417E-01    0.327E-01
DAV:   6    -0.196086781178E+04    0.60999E-03   -0.10409E-02  1728   0.197E-01    0.151E-01
DAV:   7    -0.196086761983E+04    0.19195E-03   -0.72234E-04  1048   0.687E-02
   1 F= -.19608676E+04 E0= -.19608650E+04  d E =-.518374E-02  mag=     0.7897

  free  energy   TOTEN  =     -1960.86761983 eV
  energy  without entropy=    -1960.86243609  energy(sigma->0) =    -1960.86502796
```

It started from PET-MAD's structure, with the bonds round one or two ions bent to hold the extra charge, slightly shaken. In 14 steps F fell by 0.56 eV, E0 ended at −1960.8650 eV, and the largest force ended at 0.060 eV/Å. The cell's moment is 0.79 μB. The relaxation and the second sampling of k took 33 min of wall time on 16 CPU cores.

Its atoms are O 1 to 72, K 73 to 79, Ag 80 to 83, Sb 84 to 107, Ba 108, Hg 109 to 116 and Tl 117 to 120. These are the relaxed atoms nearest to the defect, and any others that moved far or hold much spin, with the moments that VASP found in their spheres.

| Atom | From the defect (Å) | Offset x, y, z (Å) | Moved (Å) | Moment (μB) |
|---|---|---|---|---|
| Ba108 (the defect's) | 0.00 | 0.00 0.00 0.00 | 0.40 | 0.00 |
| O11 | 2.58 | −1.20 0.82 −2.13 | 0.07 | 0.00 |
| O56 | 2.61 | 1.14 −2.35 0.09 | 0.07 | 0.00 |
| O69 | 2.70 | −1.11 0.83 2.32 | 0.05 | 0.00 |
| O3 | 2.75 | −0.38 −1.74 −2.10 | 0.06 | 0.00 |
| O65 | 2.85 | −0.29 −1.68 2.28 | 0.08 | 0.00 |
| O14 | 2.86 | −2.49 1.41 0.11 | 0.10 | 0.00 |
| K73 | 3.34 | 1.23 2.29 2.11 | 0.55 | 0.00 |
| O1 | 3.69 | 1.04 0.28 −3.53 | 0.05 | 0.01 |
| O42 | 3.69 | 2.48 −1.72 −2.13 | 0.05 | 0.00 |
| Sb87 | 3.70 | −0.78 −0.44 −3.59 | 0.04 | 0.01 |
| Sb97 | 3.71 | 1.10 −3.07 −1.77 | 0.03 | 0.01 |
| Tl117 | 3.76 | −3.60 −1.09 −0.04 | 0.06 | 0.00 |
| Sb88 | 3.79 | −2.61 2.13 −1.73 | 0.01 | 0.01 |

VASP's levels round the last filled one were these, in eV.

```
 spin component 1
 k-point     1 :       0.1470   -0.1470    0.2920
  band No.  band energies     occupation
    397       3.2399      1.00000
    398       3.4275      1.00000
    399       3.4606      1.00000
    400       3.8138      1.00000
    401       3.8897      1.00000
    402       5.7885      0.89385
    403       5.9054      0.00000
    404       6.0589      0.00000
    405       6.3352      0.00000
    406       6.3938      0.00000
    407       6.5128      0.00000
    408       6.9209      0.00000
 spin component 2
 k-point     1 :       0.1470   -0.1470    0.2920
  band No.  band energies     occupation
    396       3.2186      1.00000
    397       3.2455      1.00000
    398       3.4407      1.00000
    399       3.4729      1.00000
    400       3.8289      1.00000
    401       3.9066      1.00000
    402       5.8238      0.10615
    403       5.9478      0.00000
    404       6.0933      0.00000
    405       6.3608      0.00000
    406       6.4159      0.00000
    407       6.5346      0.00000
```

The mean potential at the atoms differs from the perfect cell's so that −0.143 eV is added to each, and the perfect cell's highest filled level, 3.748 eV, is taken away. The shares are from VASP's projections on the atoms.

| Spin | Band | Level (eV) | Filling | Atoms spanned | Largest shares |
|---|---|---|---|---|---|
| up | 402 | 1.90 | 0.89 | 68.1 | Hg109 5%, Hg110 5%, Hg112 3% |
| up | 403 | 2.01 | 0.00 | 18.9 | Hg110 13%, Hg109 12%, Hg114 10% |
| down | 401 | 0.02 | 1.00 | 24.6 | Ag81 10%, Ag83 8%, Hg109 7% |
| down | 402 | 1.93 | 0.11 | 77.8 | Hg109 3%, Hg110 3%, Hg113 3% |

The orbital that holds the electron, or part of it, spans 68.1 atoms and lies near the conduction band's edge, so the electron has gone to the band. From this start the defect doesn't localise that carrier, so this isn't counted as a charge state of its own. The carrier is taken as free, which leaves out any weaker binding.

##### Its transition levels

Only charge +1 counts as a state of its own, so no level is found.

#### The Sr-on-Ag substitute, on site Ag1

##### Charge +1

VASP printed this energy after each step of the relaxation, in eV, and then these last iterations.

```
   1 F= -.19415651E+04 E0= -.19415651E+04  d E =-.170128E-49
   1 F= -.19424979E+04 E0= -.19424979E+04  d E =-.194250E+04
   2 F= -.19426634E+04 E0= -.19426634E+04  d E =-.194266E+04
   3 F= -.19427392E+04 E0= -.19427392E+04  d E =-.194274E+04
   4 F= -.19427700E+04 E0= -.19427700E+04  d E =-.194277E+04
   5 F= -.19427857E+04 E0= -.19427857E+04  d E =-.194279E+04
   6 F= -.19427931E+04 E0= -.19427931E+04  d E =-.194279E+04
   7 F= -.19427980E+04 E0= -.19427980E+04  d E =-.194280E+04
   8 F= -.19428030E+04 E0= -.19428030E+04  d E =-.194280E+04
   9 F= -.19428050E+04 E0= -.19428050E+04  d E =-.194280E+04
  10 F= -.19428063E+04 E0= -.19428063E+04  d E =-.194281E+04
  11 F= -.19428069E+04 E0= -.19428069E+04  d E =-.194281E+04
   1 F= -.19428067E+04 E0= -.19428067E+04  d E =-.206138E-33

       N       E                     dE             d eps       ncg     rms          rms(c)
...
DAV:   2    -0.194282919641E+04    0.31250E-01   -0.21246E-01   844   0.107E+00    0.813E-01
DAV:   3    -0.194281099757E+04    0.18199E-01   -0.28429E-02   936   0.547E-01    0.470E-01
DAV:   4    -0.194280689838E+04    0.40992E-02   -0.46852E-02  1000   0.588E-01    0.231E-01
DAV:   5    -0.194280714465E+04   -0.24627E-03   -0.11449E-02   896   0.226E-01    0.190E-01
DAV:   6    -0.194280682902E+04    0.31562E-03   -0.64243E-03   840   0.164E-01    0.989E-02
DAV:   7    -0.194280672381E+04    0.10521E-03   -0.67596E-04   480   0.665E-02
   1 F= -.19428067E+04 E0= -.19428067E+04  d E =-.206138E-33

  free  energy   TOTEN  =     -1942.80672381 eV
  energy  without entropy=    -1942.80672381  energy(sigma->0) =    -1942.80672381
```

At this charge every ion could keep its nominal one. It started from the perfect crystal's positions, slightly shaken. In 13 steps F fell by 1.24 eV, E0 ended at −1942.8067 eV, and the largest force ended at 0.037 eV/Å. Its electrons are even in number, and this run had no unpaired spins. The relaxation and the second sampling of k took 24 min of wall time on 16 CPU cores.

Its atoms are O 1 to 72, K 73 to 80, Sr 81, Ag 82 to 84, Sb 85 to 108, Hg 109 to 116 and Tl 117 to 120. These are the relaxed atoms nearest to the defect, and any others that moved far.

| Atom | From the defect (Å) | Offset x, y, z (Å) | Moved (Å) |
|---|---|---|---|
| Sr81 (the defect's) | 0.00 | 0.00 0.00 0.00 | 0.25 |
| O3 | 2.54 | 2.18 1.23 −0.47 | 0.01 |
| O13 | 2.55 | 0.00 −1.84 1.77 | 0.01 |
| O24 | 2.56 | 2.18 −1.30 0.34 | 0.07 |
| O21 | 2.58 | −2.20 −1.32 0.32 | 0.05 |
| O6 | 2.58 | −2.23 1.21 −0.48 | 0.09 |
| O7 | 2.59 | −0.05 1.83 −1.84 | 0.08 |
| Tl117 | 3.17 | −1.00 2.21 2.04 | 0.48 |
| Hg109 | 3.22 | 0.26 −0.49 −3.17 | 0.23 |
| Hg110 | 3.28 | −1.21 −2.36 −1.93 | 0.20 |
| Ag82 | 3.62 | 1.78 −2.56 −1.84 | 0.06 |
| Sb92 | 3.66 | −1.83 −2.62 1.80 | 0.01 |
| Sb98 | 3.67 | 3.67 −0.05 −0.10 | 0.02 |
| Sb91 | 3.68 | 1.83 −2.65 1.77 | 0.02 |

VASP's levels round the last filled one were these, in eV.

```
 k-point     1 :       0.1470   -0.1470    0.2920
  band No.  band energies     occupation
    394       3.0769      2.00000
    395       3.0983      2.00000
    396       3.2391      2.00000
    397       3.3124      2.00000
    398       3.6002      2.00000
    399       3.7371      2.00000
    400       5.6635      0.00000
    401       5.7417      0.00000
    402       5.9664      0.00000
    403       6.2171      0.00000
    404       6.2585      0.00000
    405       6.4016      0.00000
```

The mean potential at the atoms differs from the perfect cell's so that 0.000 eV is added to each, and the perfect cell's highest filled level, 3.748 eV, is taken away. The shares are from VASP's projections on the atoms.

| Band | Level (eV) | Filling | Atoms spanned | Largest shares |
|---|---|---|---|---|
| 399 | −0.01 | 1.00 | 17.4 | Ag84 14%, Hg113 10%, Hg114 10% |
| 400 | 1.92 | 0.00 | 28.1 | Hg110 12%, Hg109 12%, Hg112 3% |

VASP's potentials at the atoms were these, in eV.

```
       1 -73.9347       2 -74.2493       3 -74.1996       4 -74.2002       5 -74.3264
       6 -74.1623       7 -74.2449       8 -74.3422       9 -74.0049      10 -74.1293
      11 -73.9919      12 -74.1378      13 -74.2862      14 -74.2379      15 -74.1228
      16 -74.3359      17 -74.5069      18 -74.1290      19 -74.5519      20 -73.9888
      21 -74.3624      22 -74.0746      23 -74.0742      24 -74.4116      25 -74.1574
      26 -74.0332      27 -74.3307      28 -74.2736      29 -73.9770      30 -74.3306
      31 -74.4690      32 -74.0867      33 -74.0262      34 -74.4528      35 -74.1047
      36 -74.0828      37 -73.9112      38 -74.2290      39 -74.1268      40 -74.2221
      41 -74.3390      42 -74.1742      43 -74.2270      44 -74.3903      45 -73.9340
      46 -74.1771      47 -73.9896      48 -74.1215      49 -74.2544      50 -74.0837
      51 -74.1412      52 -74.3518      53 -74.5208      54 -74.1975      55 -74.5240
      56 -74.0511      57 -74.3709      58 -74.1003      59 -74.0477      60 -74.3974
      61 -74.0985      62 -74.0443      63 -74.3970      64 -74.1688      65 -74.0481
      66 -74.2473      67 -74.4309      68 -74.1824      69 -74.1068      70 -74.4364
      71 -74.0502      72 -74.4248      73 -11.2424      74 -11.4815      75 -11.5147
      76 -11.2282      77 -11.2740      78 -11.1936      79 -11.2373      80 -11.2270
      81 -39.6852      82 -77.9662      83 -77.8988      84 -77.9005      85 -94.3083
      86 -94.3228      87 -94.2325      88 -94.2406      89 -94.2949      90 -94.2396
      91 -94.3926      92 -94.4219      93 -94.2168      94 -94.2520      95 -94.3917
      96 -94.2730      97 -94.3282      98 -94.3362      99 -94.2172     100 -94.1992
     101 -94.2832     102 -94.3509     103 -94.3730     104 -94.4060     105 -94.2241
     106 -94.2579     107 -94.3294     108 -94.3403     109 -43.7273     110 -43.6929
     111 -43.6043     112 -43.5904     113 -43.6069     114 -43.5760     115 -43.5310
     116 -43.5161     117 -90.1722     118 -89.9569     119 -89.9718     120 -89.9326
```

The point-charge model gives +0.096 eV for the images. Beyond 6.36 Å the 43 far atoms' potentials differ from the model's by +0.017 V, with a scatter of 0.037 V. So E_corr = 0.096 − (+1)(0.017) = +0.079 eV.

E_defect − E_perfect = −1942.8067 − (−1938.6861) = −4.121 eV.

With the second sampling of k the same atoms gave this.

```
   1 F= -.19428196E+04 E0= -.19428196E+04  d E =-.810589E-13
```

There the difference is −1942.8196 − (−1938.7025) = −4.117 eV. The error bar is √(0.004² + 0.037² + 0.001²), which is rounded to 0.04 eV.

Against the pure elements, with E_F = 0, E_f = −4.121 + (0.079) + (−21.035) − (−14.833) + (+1)(3.436) = −6.81 ± 0.04 eV. It becomes −6.81 + (0.00) − (−4.72) = −2.09 eV when fixed by the rival phases.

##### Charge 0

VASP printed this energy after each step of the relaxation, in eV, and then these last iterations.

```
   1 F= -.19364879E+04 E0= -.19364873E+04  d E =-.129290E-02  mag=     0.9501
   1 F= -.19365308E+04 E0= -.19365308E+04  d E =-.193653E+04  mag=     0.9993
   2 F= -.19371466E+04 E0= -.19371466E+04  d E =-.193715E+04  mag=     0.9996
   3 F= -.19370568E+04 E0= -.19370568E+04  d E =-.193706E+04  mag=     0.9993
   4 F= -.19372487E+04 E0= -.19372487E+04  d E =-.193725E+04  mag=     0.9999
   5 F= -.19372353E+04 E0= -.19372353E+04  d E =-.193724E+04  mag=     1.0006
   6 F= -.19372734E+04 E0= -.19372734E+04  d E =-.193727E+04  mag=     1.0001
   7 F= -.19372682E+04 E0= -.19372682E+04  d E =-.193727E+04  mag=     0.9998
   8 F= -.19372823E+04 E0= -.19372823E+04  d E =-.193728E+04  mag=     0.9999
   9 F= -.19372807E+04 E0= -.19372807E+04  d E =-.193728E+04  mag=     1.0003
  10 F= -.19372883E+04 E0= -.19372883E+04  d E =-.193729E+04  mag=     1.0000
  11 F= -.19372889E+04 E0= -.19372889E+04  d E =-.193729E+04  mag=     1.0001
  12 F= -.19372942E+04 E0= -.19372942E+04  d E =-.193729E+04  mag=     0.9998
  13 F= -.19372972E+04 E0= -.19372972E+04  d E =-.193730E+04  mag=     0.9997
  14 F= -.19372835E+04 E0= -.19372835E+04  d E =-.193728E+04  mag=     1.0011
  15 F= -.19373086E+04 E0= -.19373086E+04  d E =-.193731E+04  mag=     1.0002
  16 F= -.19372809E+04 E0= -.19372809E+04  d E =-.193728E+04  mag=     1.0000
  17 F= -.19373079E+04 E0= -.19373079E+04  d E =-.193731E+04  mag=     0.9999
  18 F= -.19373100E+04 E0= -.19373100E+04  d E =-.193731E+04  mag=     0.9999
  19 F= -.19372990E+04 E0= -.19372990E+04  d E =-.193730E+04  mag=     0.9998
  20 F= -.19373224E+04 E0= -.19373224E+04  d E =-.193732E+04  mag=     1.0002
  21 F= -.19372968E+04 E0= -.19372968E+04  d E =-.193730E+04  mag=     1.0003
  22 F= -.19373243E+04 E0= -.19373243E+04  d E =-.193732E+04  mag=     1.0001
  23 F= -.19373280E+04 E0= -.19373280E+04  d E =-.193733E+04  mag=     1.0001
  24 F= -.19373013E+04 E0= -.19373013E+04  d E =-.193730E+04  mag=     0.9999
  25 F= -.19373312E+04 E0= -.19373312E+04  d E =-.193733E+04  mag=     1.0001
  26 F= -.19373315E+04 E0= -.19373315E+04  d E =-.193733E+04  mag=     1.0000
  27 F= -.19373259E+04 E0= -.19373259E+04  d E =-.193733E+04  mag=     0.9999
   1 F= -.19373256E+04 E0= -.19373256E+04  d E =-.200142E-18  mag=     1.0000

       N       E                     dE             d eps       ncg     rms          rms(c)
DAV:   1    -0.193742071389E+04   -0.19374E+04   -0.72598E+00  1736   0.469E+00    0.210E+00
DAV:   2    -0.193735044088E+04    0.70273E-01   -0.32352E-01  1680   0.122E+00    0.127E+00
DAV:   3    -0.193732485682E+04    0.25584E-01   -0.82206E-02  1872   0.733E-01    0.615E-01
DAV:   4    -0.193732611329E+04   -0.12565E-02   -0.45640E-02  1848   0.461E-01    0.319E-01
DAV:   5    -0.193732565325E+04    0.46004E-03   -0.90249E-03  2232   0.216E-01    0.167E-01
DAV:   6    -0.193732559249E+04    0.60760E-04   -0.22971E-03  1664   0.103E-01
   1 F= -.19373256E+04 E0= -.19373256E+04  d E =-.200142E-18  mag=     1.0000

  free  energy   TOTEN  =     -1937.32559249 eV
  energy  without entropy=    -1937.32559249  energy(sigma->0) =    -1937.32559249
```

It has 1 electron more than the nominal charges would give. It started from PET-MAD's structure, with the bonds round one or two ions bent to hold the extra charge, slightly shaken. In 29 steps F fell by 0.84 eV, E0 ended at −1937.3256 eV, and the largest force ended at 0.058 eV/Å. The cell's moment is 1.00 μB. The relaxation and the second sampling of k took 110 min of wall time on 16 CPU cores.

Its atoms are O 1 to 72, K 73 to 80, Sr 81, Ag 82 to 84, Sb 85 to 108, Hg 109 to 116 and Tl 117 to 120. These are the relaxed atoms nearest to the defect, and any others that moved far or hold much spin, with the moments that VASP found in their spheres.

| Atom | From the defect (Å) | Offset x, y, z (Å) | Moved (Å) | Moment (μB) |
|---|---|---|---|---|
| Sr81 (the defect's) | 0.00 | 0.00 0.00 0.00 | 0.15 | 0.00 |
| O24 | 2.55 | 2.18 −1.24 0.46 | 0.06 | 0.00 |
| O3 | 2.55 | 2.17 1.30 −0.33 | 0.03 | 0.00 |
| O7 | 2.57 | −0.05 1.93 −1.69 | 0.09 | 0.03 |
| O21 | 2.59 | −2.22 −1.24 0.48 | 0.06 | 0.01 |
| O13 | 2.59 | 0.00 −1.77 1.89 | 0.02 | 0.00 |
| O6 | 2.59 | −2.23 1.27 −0.36 | 0.10 | 0.00 |
| Hg110 | 3.08 | −0.89 −2.08 −2.08 | 0.54 | 0.07 |
| Tl117 | 3.22 | −0.98 2.21 2.13 | 0.42 | 0.00 |
| Ag82 | 3.56 | 1.85 −2.45 −1.80 | 0.16 | 0.01 |
| Sb98 | 3.66 | 3.66 0.02 0.04 | 0.02 | 0.00 |
| Sb88 | 3.67 | 1.82 2.66 −1.76 | 0.04 | 0.00 |
| Sb92 | 3.68 | −1.84 −2.55 1.92 | 0.01 | 0.00 |
| Sb91 | 3.68 | 1.82 −2.58 1.90 | 0.02 | 0.00 |
| Hg109 | 3.69 | 0.08 0.05 −3.69 | 0.91 | 0.29 |
| K74 | 4.32 | 2.50 3.02 1.80 | 0.34 | 0.00 |
| Tl118 | 5.87 | −1.33 2.20 −5.28 | 0.34 | 0.09 |

These pairs are much closer than any of their kind in the perfect crystal: Hg–Tl at 3.02 Å.

VASP's levels round the last filled one were these, in eV.

```
 spin component 1
 k-point     1 :       0.1470   -0.1470    0.2920
  band No.  band energies     occupation
    395       3.1176      1.00000
    396       3.3349      1.00000
    397       3.3692      1.00000
    398       3.7106      1.00000
    399       3.7937      1.00000
    400       4.9912      1.00000
    401       5.6889      0.00000
    402       5.9588      0.00000
    403       6.1763      0.00000
    404       6.2982      0.00000
    405       6.3977      0.00000
    406       6.7483      0.00000
 spin component 2
 k-point     1 :       0.1470   -0.1470    0.2920
  band No.  band energies     occupation
    394       3.1144      1.00000
    395       3.1351      1.00000
    396       3.3386      1.00000
    397       3.3918      1.00000
    398       3.7224      1.00000
    399       3.8664      1.00000
    400       5.4869      0.00000
    401       5.7003      0.00000
    402       5.9648      0.00000
    403       6.1908      0.00000
    404       6.3010      0.00000
    405       6.4053      0.00000
```

The mean potential at the atoms differs from the perfect cell's so that −0.003 eV is added to each, and the perfect cell's highest filled level, 3.748 eV, is taken away. The shares are from VASP's projections on the atoms.

| Spin | Band | Level (eV) | Filling | Atoms spanned | Largest shares |
|---|---|---|---|---|---|
| up | 400 | 1.24 | 1.00 | 6.1 | Hg109 35%, Tl118 14%, Hg110 11% |
| up | 401 | 1.94 | 0.00 | 79.3 | Sb102 3%, Hg113 3% |
| down | 399 | 0.11 | 1.00 | 11 | Hg110 20%, Ag82 18%, Hg109 8% |
| down | 400 | 1.74 | 0.00 | 6.4 | Hg109 36%, Tl118 11%, Hg110 10% |

E_defect − E_perfect = −1937.3256 − (−1938.6861) = 1.361 eV.

With the second sampling of k the same atoms gave this.

```
   1 F= -.19373314E+04 E0= -.19373314E+04  d E =-.426577E-25  mag=     1.0000
```

There the difference is −1937.3314 − (−1938.7025) = 1.371 eV. The error bar is √(0.011² + 0.008²), which is rounded to 0.02 eV.

Against the pure elements, with E_F = 0, E_f = 1.361 + (−21.035) − (−14.833) = −4.84 ± 0.02 eV. It becomes −4.84 + (0.00) − (−4.72) = −0.12 eV when fixed by the rival phases.

##### Charge −1

VASP printed this energy after each step of the relaxation, in eV, and then these last iterations.

```
   1 F= -.19317508E+04 E0= -.19317508E+04  d E =-.130223E-05
   1 F= -.19320263E+04 E0= -.19320263E+04  d E =-.193203E+04
   2 F= -.19321719E+04 E0= -.19321719E+04  d E =-.193217E+04
   3 F= -.19323035E+04 E0= -.19323035E+04  d E =-.193230E+04
   4 F= -.19324198E+04 E0= -.19324198E+04  d E =-.193242E+04
   5 F= -.19324775E+04 E0= -.19324775E+04  d E =-.193248E+04
   6 F= -.19325051E+04 E0= -.19325051E+04  d E =-.193251E+04
   7 F= -.19325296E+04 E0= -.19325296E+04  d E =-.193253E+04
   8 F= -.19325296E+04 E0= -.19325296E+04  d E =-.193253E+04
   9 F= -.19325443E+04 E0= -.19325443E+04  d E =-.193254E+04
  10 F= -.19325471E+04 E0= -.19325471E+04  d E =-.193255E+04
  11 F= -.19325510E+04 E0= -.19325510E+04  d E =-.193255E+04
  12 F= -.19325498E+04 E0= -.19325498E+04  d E =-.193255E+04
  13 F= -.19325530E+04 E0= -.19325530E+04  d E =-.193255E+04
  14 F= -.19325523E+04 E0= -.19325523E+04  d E =-.193255E+04
  15 F= -.19325539E+04 E0= -.19325539E+04  d E =-.193255E+04
   1 F= -.19325531E+04 E0= -.19325531E+04  d E =-.452658E-20

       N       E                     dE             d eps       ncg     rms          rms(c)
...
DAV:   2    -0.193259927461E+04    0.70434E-01   -0.43672E-01   840   0.147E+00    0.127E+00
DAV:   3    -0.193255867633E+04    0.40598E-01   -0.67335E-02   912   0.821E-01    0.695E-01
DAV:   4    -0.193255352114E+04    0.51552E-02   -0.96954E-02  1016   0.795E-01    0.337E-01
DAV:   5    -0.193255358872E+04   -0.67579E-04   -0.21225E-02   928   0.318E-01    0.263E-01
DAV:   6    -0.193255329498E+04    0.29373E-03   -0.11721E-02   832   0.217E-01    0.126E-01
DAV:   7    -0.193255312310E+04    0.17188E-03   -0.12276E-03   760   0.900E-02
   1 F= -.19325531E+04 E0= -.19325531E+04  d E =-.452658E-20

  free  energy   TOTEN  =     -1932.55312310 eV
  energy  without entropy=    -1932.55312310  energy(sigma->0) =    -1932.55312310
```

It has 2 electrons more than the nominal charges would give. It started from the neutral state's atoms. In 17 steps F fell by 0.80 eV, E0 ended at −1932.5531 eV, and the largest force ended at 0.048 eV/Å. Its electrons are even in number, and this run had no unpaired spins. The relaxation and the second sampling of k took 24 min of wall time on 16 CPU cores.

Its atoms are O 1 to 72, K 73 to 80, Sr 81, Ag 82 to 84, Sb 85 to 108, Hg 109 to 116 and Tl 117 to 120. These are the relaxed atoms nearest to the defect, and any others that moved far.

| Atom | From the defect (Å) | Offset x, y, z (Å) | Moved (Å) |
|---|---|---|---|
| Sr81 (the defect's) | 0.00 | 0.00 0.00 0.00 | 0.09 |
| O7 | 2.55 | −0.06 1.95 −1.64 | 0.13 |
| O24 | 2.55 | 2.19 −1.21 0.51 | 0.02 |
| O3 | 2.56 | 2.17 1.33 −0.28 | 0.07 |
| O21 | 2.58 | −2.22 −1.20 0.53 | 0.09 |
| O13 | 2.59 | 0.00 −1.74 1.93 | 0.05 |
| O6 | 2.60 | −2.23 1.31 −0.29 | 0.15 |
| Hg110 | 2.99 | −0.64 −1.72 −2.37 | 1.04 |
| Tl117 | 3.25 | −0.97 2.25 2.14 | 0.41 |
| Ag82 | 3.59 | 1.91 −2.48 −1.75 | 0.25 |
| Sb98 | 3.66 | 3.66 0.05 0.08 | 0.06 |
| Sb88 | 3.66 | 1.81 2.68 −1.73 | 0.07 |
| Sb92 | 3.67 | −1.84 −2.50 1.96 | 0.05 |
| Sb91 | 3.68 | 1.82 −2.55 1.93 | 0.06 |
| K74 | 4.33 | 2.48 3.04 1.83 | 0.33 |
| Hg109 | 4.49 | −0.14 0.81 −4.41 | 1.93 |
| Tl118 | 6.41 | −2.12 2.90 −5.31 | 1.34 |

These pairs are much closer than any of their kind in the perfect crystal: Hg–Tl at 3.01 Å, K–Hg at 3.11 Å and K–Hg at 3.12 Å.

VASP's levels round the last filled one were these, in eV.

```
 k-point     1 :       0.1470   -0.1470    0.2920
  band No.  band energies     occupation
    395       3.2240      2.00000
    396       3.3127      2.00000
    397       3.3919      2.00000
    398       3.7191      2.00000
    399       3.9816      2.00000
    400       4.2613      2.00000
    401       5.6553      0.00000
    402       5.9078      0.00000
    403       6.0805      0.00000
    404       6.2906      0.00000
    405       6.3763      0.00000
    406       6.7364      0.00000
```

The mean potential at the atoms differs from the perfect cell's so that +0.010 eV is added to each, and the perfect cell's highest filled level, 3.748 eV, is taken away. The shares are from VASP's projections on the atoms.

| Band | Level (eV) | Filling | Atoms spanned | Largest shares |
|---|---|---|---|---|
| 399 | 0.24 | 1.00 | 11.3 | Hg109 18%, Hg110 15%, Ag82 14% |
| 400 | 0.52 | 1.00 | 7.9 | Hg109 25%, Hg110 19%, Ag82 13% |
| 401 | 1.92 | 0.00 | 76.9 | Hg114 3%, Hg113 3%, Sb102 3% |

VASP's potentials at the atoms were these, in eV.

```
       1 -73.8708       2 -74.3005       3 -74.2082       4 -74.0836       5 -73.9329
       6 -74.2608       7 -74.0690       8 -74.4342       9 -74.0242      10 -74.1920
      11 -73.9924      12 -74.2104      13 -74.3333      14 -74.3136      15 -74.1306
      16 -74.3693      17 -74.3770      18 -74.2147      19 -74.5462      20 -74.0301
      21 -74.1320      22 -74.2030      23 -74.1318      24 -74.4310      25 -74.0858
      26 -74.1442      27 -74.4242      28 -74.3865      29 -74.0900      30 -74.3691
      31 -74.5460      32 -74.1706      33 -74.1131      34 -74.1023      35 -74.1905
      36 -74.1742      37 -73.9978      38 -74.1617      39 -74.1804      40 -74.1911
      41 -74.4363      42 -74.2600      43 -74.2739      44 -73.9921      45 -74.0099
      46 -74.2156      47 -74.0224      48 -74.1902      49 -74.3596      50 -74.0909
      51 -74.2822      52 -74.3187      53 -74.6359      54 -74.2574      55 -74.6143
      56 -74.1151      57 -74.4782      58 -74.1387      59 -74.1697      60 -74.4510
      61 -74.1963      62 -74.0547      63 -74.3881      64 -74.1377      65 -74.1398
      66 -74.2726      67 -74.4830      68 -74.1991      69 -74.2249      70 -74.4790
      71 -74.0641      72 -74.4681      73 -11.1474      74 -11.6281      75 -11.6479
      76 -11.0718      77 -11.5087      78 -11.4147      79 -11.1531      80 -11.0952
      81 -39.4825      82 -77.6399      83 -78.0431      84 -77.8725      85 -94.2858
      86 -94.3717      87 -94.3048      88 -94.2177      89 -94.3828      90 -94.3479
      91 -94.4748      92 -94.4358      93 -94.3529      94 -94.3741      95 -94.5000
      96 -94.3850      97 -94.4085      98 -94.4082      99 -94.2900     100 -94.3045
     101 -94.2856     102 -94.4664     103 -94.4696     104 -94.5328     105 -94.3239
     106 -94.2984     107 -94.3615     108 -94.4245     109 -42.4161     110 -42.6478
     111 -43.5001     112 -43.5114     113 -43.7301     114 -43.6874     115 -43.6525
     116 -43.6184     117 -90.2708     118 -89.4140     119 -90.1347     120 -90.0663
```

The point-charge model gives +0.096 eV for the images. Beyond 6.36 Å the 43 far atoms' potentials differ from the model's by 0.000 V, with a scatter of 0.132 V. So E_corr = 0.096 − (−1)(0.000) = +0.096 eV.

E_defect − E_perfect = −1932.5531 − (−1938.6861) = 6.133 eV.

With the second sampling of k the same atoms gave this.

```
   1 F= -.19325560E+04 E0= -.19325560E+04  d E =-.100676E-11
```

There the difference is −1932.5560 − (−1938.7025) = 6.146 eV. The error bar is √(0.013² + 0.132² + 0.002²), which is rounded to 0.13 eV.

Against the pure elements, with E_F = 0, E_f = 6.133 + (0.096) + (−21.035) − (−14.833) + (−1)(3.436) = −3.41 ± 0.13 eV. It becomes −3.41 + (0.00) − (−4.72) = 1.31 eV when fixed by the rival phases.

##### Its transition levels

Its lowest states cross where E_F = (−3.41 − (−6.81))/2 = 1.70 eV, from +1 to −1.

#### The N-on-O substitute, on site O17

##### Charge +1, started with one Tl oxidised by two

VASP printed this energy after each step of the relaxation, in eV, and then these last iterations.

```
   1 F= -.19295386E+04 E0= -.19295385E+04  d E =-.904394E-04
   1 F= -.19359780E+04 E0= -.19359762E+04  d E =-.193598E+04
   2 F= -.19389136E+04 E0= -.19389053E+04  d E =-.193891E+04
   3 F= -.19403918E+04 E0= -.19403918E+04  d E =-.194039E+04
   4 F= -.19406078E+04 E0= -.19406078E+04  d E =-.194061E+04
   5 F= -.19410743E+04 E0= -.19410743E+04  d E =-.194107E+04
   6 F= -.19411307E+04 E0= -.19411307E+04  d E =-.194113E+04
   7 F= -.19414096E+04 E0= -.19414096E+04  d E =-.194141E+04
   8 F= -.19413697E+04 E0= -.19413697E+04  d E =-.194137E+04
   9 F= -.19414849E+04 E0= -.19414849E+04  d E =-.194148E+04
  10 F= -.19415622E+04 E0= -.19415622E+04  d E =-.194156E+04
  11 F= -.19415456E+04 E0= -.19415456E+04  d E =-.194155E+04
  12 F= -.19416109E+04 E0= -.19416109E+04  d E =-.194161E+04
  13 F= -.19416123E+04 E0= -.19416123E+04  d E =-.194161E+04
  14 F= -.19416435E+04 E0= -.19416435E+04  d E =-.194164E+04
  15 F= -.19416421E+04 E0= -.19416421E+04  d E =-.194164E+04
  16 F= -.19416575E+04 E0= -.19416575E+04  d E =-.194166E+04
  17 F= -.19416578E+04 E0= -.19416578E+04  d E =-.194166E+04
  18 F= -.19416665E+04 E0= -.19416665E+04  d E =-.194167E+04
  19 F= -.19416633E+04 E0= -.19416633E+04  d E =-.194166E+04
  20 F= -.19416685E+04 E0= -.19416685E+04  d E =-.194167E+04
  21 F= -.19416662E+04 E0= -.19416662E+04  d E =-.194167E+04
  22 F= -.19416700E+04 E0= -.19416700E+04  d E =-.194167E+04
   1 F= -.19416692E+04 E0= -.19416692E+04  d E =-.369712E-15

       N       E                     dE             d eps       ncg     rms          rms(c)
...
DAV:   2    -0.194170781300E+04    0.59732E-01   -0.40329E-01   840   0.145E+00    0.117E+00
DAV:   3    -0.194167566395E+04    0.32149E-01   -0.55837E-02  1088   0.789E-01    0.699E-01
DAV:   4    -0.194166984222E+04    0.58217E-02   -0.82710E-02   968   0.789E-01    0.310E-01
DAV:   5    -0.194166982092E+04    0.21301E-04   -0.18885E-02   912   0.307E-01    0.232E-01
DAV:   6    -0.194166945383E+04    0.36709E-03   -0.83127E-03   848   0.185E-01    0.102E-01
DAV:   7    -0.194166923820E+04    0.21564E-03   -0.76242E-04   496   0.859E-02
   1 F= -.19416692E+04 E0= -.19416692E+04  d E =-.369712E-15

  free  energy   TOTEN  =     -1941.66923820 eV
  energy  without entropy=    -1941.66923820  energy(sigma->0) =    -1941.66923820
```

It has 2 holes more than the nominal charges would give. It started from the atoms of charge 0, with that cation's neighbours drawn in. In 24 steps F fell by 12.13 eV, E0 ended at −1941.6692 eV, and the largest force ended at 0.112 eV/Å. Its electrons are even in number, and this run had no unpaired spins. The relaxation and the second sampling of k took 53 min of wall time on 16 CPU cores.

Its atoms are N 1, O 2 to 72, K 73 to 80, Ag 81 to 84, Sb 85 to 108, Hg 109 to 116 and Tl 117 to 120. These are the relaxed atoms nearest to the defect, and any others that moved far.

| Atom | From the defect (Å) | Offset x, y, z (Å) | Moved (Å) |
|---|---|---|---|
| N1 (the defect's) | 0.00 | 0.00 0.00 0.00 | 0.34 |
| Sb101 | 2.12 | 1.54 −1.45 −0.16 | 0.08 |
| Sb92 | 2.13 | −0.25 1.23 1.72 | 0.05 |
| Hg111 | 2.18 | −2.02 −0.72 −0.39 | 0.33 |
| Hg110 | 2.30 | 0.50 1.51 −1.67 | 0.18 |
| O44 | 2.71 | 1.65 −0.76 −2.01 | 0.13 |
| O21 | 2.73 | −0.61 2.64 0.36 | 0.19 |
| O19 | 2.78 | −2.09 0.49 1.77 | 0.22 |
| O46 | 2.82 | 0.09 −2.78 −0.48 | 0.07 |
| O17 | 2.96 | 2.95 −0.10 0.26 | 0.08 |
| O14 | 3.03 | 1.61 1.94 1.69 | 0.05 |
| O16 | 3.12 | 0.21 −0.11 3.11 | 0.06 |
| O50 | 3.14 | 1.56 −2.13 1.70 | 0.07 |
| Sb91 | 4.00 | 3.43 1.16 1.70 | 0.04 |
| Hg112 | 4.24 | −2.00 −1.18 −3.55 | 0.79 |

VASP's levels round the last filled one were these, in eV.

```
 k-point     1 :       0.1470   -0.1470    0.2920
  band No.  band energies     occupation
    394       3.1248      2.00000
    395       3.1558      2.00000
    396       3.1967      2.00000
    397       3.3290      2.00000
    398       3.5739      2.00000
    399       3.7737      2.00000
    400       4.4582      0.00000
    401       5.6372      0.00000
    402       5.8830      0.00000
    403       6.0697      0.00000
    404       6.1848      0.00000
    405       6.4058      0.00000
```

The mean potential at the atoms differs from the perfect cell's so that −0.006 eV is added to each, and the perfect cell's highest filled level, 3.748 eV, is taken away. The shares are from VASP's projections on the atoms.

| Band | Level (eV) | Filling | Atoms spanned | Largest shares |
|---|---|---|---|---|
| 399 | 0.02 | 1.00 | 17.1 | Ag82 17%, Hg109 10%, Hg110 7% |
| 400 | 0.70 | 0.00 | 10.7 | Hg112 24%, Hg111 13%, N1 8% |

VASP's potentials at the atoms were these, in eV.

```
       1 -67.1473       2 -74.6748       3 -74.1737       4 -74.2587       5 -74.2117
       6 -74.3651       7 -74.1374       8 -74.2540       9 -74.4464      10 -74.3273
      11 -74.2026      12 -74.2679      13 -74.1629      14 -74.1944      15 -74.1380
      16 -73.9827      17 -74.2661      18 -74.1361      19 -74.2829      20 -73.9974
      21 -74.1281      22 -74.0329      23 -73.9001      24 -74.3805      25 -74.0028
      26 -74.0308      27 -74.3709      28 -74.1460      29 -73.9255      30 -74.6659
      31 -74.4290      32 -74.0554      33 -73.9967      34 -74.3252      35 -73.9930
      36 -74.0706      37 -73.9023      38 -74.2190      39 -74.1710      40 -74.2800
      41 -74.3177      42 -74.2193      43 -74.2445      44 -74.0936      45 -73.8826
      46 -74.2331      47 -73.8727      48 -74.4944      49 -74.3253      50 -74.0424
      51 -74.0756      52 -74.8517      53 -74.5949      54 -74.1435      55 -74.5859
      56 -74.0687      57 -74.3395      58 -74.0460      59 -74.0726      60 -74.3598
      61 -74.0679      62 -74.0380      63 -74.5351      64 -74.1015      65 -73.9261
      66 -74.2223      67 -74.4365      68 -74.0376      69 -73.9323      70 -74.4240
      71 -74.0151      72 -74.0726      73 -11.1807      74 -11.1824      75 -11.2277
      76 -11.1888      77 -11.3085      78 -11.0908      79 -11.2168      80 -11.1122
      81 -77.8865      82 -77.8171      83 -77.8990      84 -78.1858      85 -94.2902
      86 -94.2370      87 -94.2166      88 -94.4188      89 -94.4256      90 -94.2129
      91 -94.3397      92 -94.2230      93 -94.1576      94 -94.3517      95 -94.3473
      96 -94.2525      97 -94.2737      98 -94.3150      99 -94.3383     100 -94.1881
     101 -94.1768     102 -94.2303     103 -94.3690     104 -94.4315     105 -94.2029
     106 -94.2110     107 -94.2711     108 -94.2505     109 -43.5125     110 -43.5146
     111 -44.3306     112 -44.2953     113 -43.5787     114 -43.5525     115 -43.5609
     116 -43.5305     117 -89.9917     118 -89.9080     119 -89.9595     120 -89.9440
```

The point-charge model gives +0.096 eV for the images. Beyond 6.36 Å the 41 far atoms' potentials differ from the model's by −0.003 V, with a scatter of 0.053 V. So E_corr = 0.096 − (+1)(−0.003) = +0.099 eV.

E_defect − E_perfect = −1941.6692 − (−1938.6861) = −2.983 eV.

With the second sampling of k the same atoms gave this.

```
   1 F= -.19416505E+04 E0= -.19416505E+04  d E =-.172119E-14
```

There the difference is −1941.6505 − (−1938.7025) = −2.948 eV. The error bar is √(0.035² + 0.053² + 0.002²), which is rounded to 0.07 eV.

Against the pure elements, with E_F = 0, E_f = −2.983 + (0.099) + (−5.676) − (−8.919) + (+1)(3.436) = 3.80 ± 0.07 eV. It becomes 3.80 + (−1.44) − (0.00) = 2.35 eV when fixed by the rival phases.

##### Charge 0

VASP printed this energy after each step of the relaxation, in eV, and then these last iterations.

```
   1 F= -.19370458E+04 E0= -.19370458E+04  d E =-.221422E-31  mag=     1.0000
   1 F= -.19371926E+04 E0= -.19371926E+04  d E =-.193719E+04  mag=     1.0012
   2 F= -.19375547E+04 E0= -.19375547E+04  d E =-.193755E+04  mag=     1.0000
   3 F= -.19373952E+04 E0= -.19373952E+04  d E =-.193740E+04  mag=     0.9991
   4 F= -.19376377E+04 E0= -.19376377E+04  d E =-.193764E+04  mag=     1.0007
   5 F= -.19376415E+04 E0= -.19376415E+04  d E =-.193764E+04  mag=     1.0001
   6 F= -.19376570E+04 E0= -.19376570E+04  d E =-.193766E+04  mag=     0.9997
   7 F= -.19376532E+04 E0= -.19376532E+04  d E =-.193765E+04  mag=     1.0000
   8 F= -.19376633E+04 E0= -.19376633E+04  d E =-.193766E+04  mag=     1.0000
   9 F= -.19376623E+04 E0= -.19376623E+04  d E =-.193766E+04  mag=     1.0001
  10 F= -.19376651E+04 E0= -.19376651E+04  d E =-.193767E+04  mag=     0.9999
  11 F= -.19376647E+04 E0= -.19376647E+04  d E =-.193766E+04  mag=     1.0000
  12 F= -.19376657E+04 E0= -.19376657E+04  d E =-.193767E+04  mag=     1.0000
   1 F= -.19376655E+04 E0= -.19376655E+04  d E =-.854003E-11  mag=     1.0000

       N       E                     dE             d eps       ncg     rms          rms(c)
DAV:   1    -0.193769473359E+04   -0.19377E+04   -0.24008E+00  1696   0.285E+00    0.121E+00
DAV:   2    -0.193767403146E+04    0.20702E-01   -0.12444E-01  1672   0.872E-01    0.753E-01
DAV:   3    -0.193766628074E+04    0.77507E-02   -0.20319E-02  1904   0.423E-01    0.465E-01
DAV:   4    -0.193766554035E+04    0.74039E-03   -0.20205E-02  1888   0.350E-01    0.192E-01
DAV:   5    -0.193766554247E+04   -0.21195E-05   -0.40578E-03  1840   0.144E-01    0.124E-01
DAV:   6    -0.193766549606E+04    0.46411E-04   -0.16305E-03  1472   0.808E-02
   1 F= -.19376655E+04 E0= -.19376655E+04  d E =-.854003E-11  mag=     1.0000

  free  energy   TOTEN  =     -1937.66549606 eV
  energy  without entropy=    -1937.66549606  energy(sigma->0) =    -1937.66549606
```

It has 1 hole more than the nominal charges would give. It started from PET-MAD's structure, with the bonds round one or two ions bent to hold the extra charge, slightly shaken. In 14 steps F fell by 0.62 eV, E0 ended at −1937.6655 eV, and the largest force ended at 0.033 eV/Å. The cell's moment is 1.00 μB. The relaxation and the second sampling of k took 57 min of wall time on 16 CPU cores.

Its atoms are N 1, O 2 to 72, K 73 to 80, Ag 81 to 84, Sb 85 to 108, Hg 109 to 116 and Tl 117 to 120. These are the relaxed atoms nearest to the defect, and any others that moved far or hold much spin, with the moments that VASP found in their spheres.

| Atom | From the defect (Å) | Offset x, y, z (Å) | Moved (Å) | Moment (μB) |
|---|---|---|---|---|
| N1 (the defect's) | 0.00 | 0.00 0.00 0.00 | 0.26 | 0.19 |
| Sb101 | 2.08 | 1.45 −1.48 −0.20 | 0.05 | 0.00 |
| Sb92 | 2.09 | −0.34 1.19 1.68 | 0.03 | 0.00 |
| Hg111 | 2.26 | −2.07 −0.67 −0.62 | 0.16 | 0.07 |
| Hg110 | 2.28 | 0.46 1.48 −1.67 | 0.24 | 0.00 |
| O44 | 2.69 | 1.54 −0.80 −2.06 | 0.15 | 0.00 |
| O21 | 2.71 | −0.73 2.59 0.33 | 0.19 | 0.00 |
| O19 | 2.76 | −2.20 0.41 1.61 | 0.10 | 0.00 |
| O46 | 2.85 | 0.00 −2.80 −0.52 | 0.05 | 0.00 |
| O17 | 2.90 | 2.88 −0.15 0.23 | 0.03 | 0.01 |
| O14 | 2.96 | 1.51 1.92 1.67 | 0.01 | 0.01 |
| O16 | 3.10 | 0.09 −0.14 3.10 | 0.02 | 0.00 |
| O50 | 3.10 | 1.47 −2.17 1.66 | 0.04 | 0.00 |
| Sb91 | 3.89 | 3.33 1.13 1.67 | 0.02 | 0.00 |
| Hg112 | 3.99 | −2.10 −0.69 −3.33 | 0.20 | 0.14 |

VASP's levels round the last filled one were these, in eV.

```
 spin component 1
 k-point     1 :       0.1470   -0.1470    0.2920
  band No.  band energies     occupation
    395       3.1281      1.00000
    396       3.1799      1.00000
    397       3.3108      1.00000
    398       3.4581      1.00000
    399       3.6956      1.00000
    400       3.7941      1.00000
    401       5.7189      0.00000
    402       5.9235      0.00000
    403       6.1380      0.00000
    404       6.1695      0.00000
    405       6.3912      0.00000
    406       6.4542      0.00000
 spin component 2
 k-point     1 :       0.1470   -0.1470    0.2920
  band No.  band energies     occupation
    394       3.1215      1.00000
    395       3.1802      1.00000
    396       3.2359      1.00000
    397       3.3260      1.00000
    398       3.5448      1.00000
    399       3.7484      1.00000
    400       4.1251      0.00000
    401       5.7509      0.00000
    402       5.9496      0.00000
    403       6.1499      0.00000
    404       6.2904      0.00000
    405       6.4060      0.00000
```

The mean potential at the atoms differs from the perfect cell's so that −0.012 eV is added to each, and the perfect cell's highest filled level, 3.748 eV, is taken away. The shares are from VASP's projections on the atoms.

| Spin | Band | Level (eV) | Filling | Atoms spanned | Largest shares |
|---|---|---|---|---|---|
| up | 400 | 0.03 | 1.00 | 25.7 | Hg112 8%, Ag82 8%, Ag84 8% |
| up | 401 | 1.96 | 0.00 | 74.2 | Hg112 4%, Hg111 4%, Hg113 3% |
| down | 399 | −0.01 | 1.00 | 19.3 | Ag82 16%, Hg109 9%, Hg110 6% |
| down | 400 | 0.36 | 0.00 | 11.3 | Hg112 19%, N1 14%, Hg111 12% |

E_defect − E_perfect = −1937.6655 − (−1938.6861) = 1.021 eV.

With the second sampling of k the same atoms gave this.

```
   1 F= -.19376568E+04 E0= -.19376568E+04  d E =-.250847E-24  mag=     1.0000
```

There the difference is −1937.6568 − (−1938.7025) = 1.046 eV. The error bar is √(0.025² + 0.001²), which is rounded to 0.03 eV.

Against the pure elements, with E_F = 0, E_f = 1.021 + (−5.676) − (−8.919) = 4.26 ± 0.03 eV. It becomes 4.26 + (−1.44) − (0.00) = 2.82 eV when fixed by the rival phases.

##### Charge −1

VASP printed this energy after each step of the relaxation, in eV, and then these last iterations.

```
   1 F= -.19328154E+04 E0= -.19328154E+04  d E =-.422560E-32
   1 F= -.19328788E+04 E0= -.19328788E+04  d E =-.193288E+04
   2 F= -.19334969E+04 E0= -.19334969E+04  d E =-.193350E+04
   3 F= -.19334866E+04 E0= -.19334866E+04  d E =-.193349E+04
   4 F= -.19336039E+04 E0= -.19336039E+04  d E =-.193360E+04
   5 F= -.19335957E+04 E0= -.19335957E+04  d E =-.193360E+04
   6 F= -.19336245E+04 E0= -.19336245E+04  d E =-.193362E+04
   7 F= -.19336229E+04 E0= -.19336229E+04  d E =-.193362E+04
   8 F= -.19336328E+04 E0= -.19336328E+04  d E =-.193363E+04
   9 F= -.19336319E+04 E0= -.19336319E+04  d E =-.193363E+04
  10 F= -.19336348E+04 E0= -.19336348E+04  d E =-.193363E+04
  11 F= -.19336335E+04 E0= -.19336335E+04  d E =-.193363E+04
  12 F= -.19336354E+04 E0= -.19336354E+04  d E =-.193364E+04
   1 F= -.19336345E+04 E0= -.19336345E+04  d E =-.192469E-12

       N       E                     dE             d eps       ncg     rms          rms(c)
...
DAV:   5    -0.193363593776E+04   -0.84730E-03   -0.33388E-02   896   0.373E-01    0.333E-01
DAV:   6    -0.193363493328E+04    0.10045E-02   -0.14194E-02   824   0.233E-01    0.140E-01
DAV:   7    -0.193363467276E+04    0.26052E-03   -0.13794E-03   760   0.860E-02    0.102E-01
DAV:   8    -0.193363442153E+04    0.25123E-03   -0.53015E-04   520   0.120E-01    0.497E-02
DAV:   9    -0.193363459488E+04   -0.17335E-03   -0.28172E-03   784   0.122E-01    0.922E-02
DAV:  10    -0.193363448701E+04    0.10788E-03   -0.36144E-04   448   0.493E-02
   1 F= -.19336345E+04 E0= -.19336345E+04  d E =-.192469E-12

  free  energy   TOTEN  =     -1933.63448701 eV
  energy  without entropy=    -1933.63448701  energy(sigma->0) =    -1933.63448701
```

At this charge every ion could keep its nominal one. It started from the perfect crystal's positions, slightly shaken. In 14 steps F fell by 0.82 eV, E0 ended at −1933.6345 eV, and the largest force ended at 0.059 eV/Å. Its electrons are even in number, and this run had no unpaired spins. The relaxation and the second sampling of k took 19 min of wall time on 16 CPU cores.

Its atoms are N 1, O 2 to 72, K 73 to 80, Ag 81 to 84, Sb 85 to 108, Hg 109 to 116 and Tl 117 to 120. These are the relaxed atoms nearest to the defect, and any others that moved far.

| Atom | From the defect (Å) | Offset x, y, z (Å) | Moved (Å) |
|---|---|---|---|
| N1 (the defect's) | 0.00 | 0.00 0.00 0.00 | 0.18 |
| Sb101 | 2.05 | 1.43 −1.45 −0.24 | 0.03 |
| Sb92 | 2.05 | −0.37 1.20 1.62 | 0.01 |
| Hg111 | 2.26 | −2.02 −0.63 −0.80 | 0.20 |
| Hg110 | 2.29 | 0.44 1.48 −1.69 | 0.30 |
| O44 | 2.72 | 1.51 −0.79 −2.12 | 0.14 |
| O21 | 2.73 | −0.77 2.61 0.27 | 0.19 |
| O19 | 2.75 | −2.23 0.44 1.55 | 0.11 |
| O46 | 2.85 | −0.02 −2.79 −0.58 | 0.05 |
| O17 | 2.91 | 2.90 −0.15 0.18 | 0.04 |
| O14 | 2.95 | 1.49 1.95 1.64 | 0.03 |
| O50 | 3.06 | 1.46 −2.15 1.61 | 0.01 |
| O16 | 3.06 | 0.05 −0.12 3.06 | 0.01 |
| Sb91 | 3.85 | 3.30 1.15 1.62 | 0.01 |

VASP's levels round the last filled one were these, in eV.

```
 k-point     1 :       0.1470   -0.1470    0.2920
  band No.  band energies     occupation
    395       3.1739      2.00000
    396       3.2910      2.00000
    397       3.3225      2.00000
    398       3.5213      2.00000
    399       3.7299      2.00000
    400       3.9558      2.00000
    401       5.7490      0.00000
    402       5.9373      0.00000
    403       6.1262      0.00000
    404       6.3661      0.00000
    405       6.4104      0.00000
    406       6.5053      0.00000
```

The mean potential at the atoms differs from the perfect cell's so that −0.022 eV is added to each, and the perfect cell's highest filled level, 3.748 eV, is taken away. The shares are from VASP's projections on the atoms.

| Band | Level (eV) | Filling | Atoms spanned | Largest shares |
|---|---|---|---|---|
| 400 | 0.19 | 1.00 | 12.8 | Hg112 15%, Ag84 14%, N1 12% |
| 401 | 1.98 | 0.00 | 77.4 | Hg113 3%, Hg114 3%, Hg116 3% |

VASP's potentials at the atoms were these, in eV.

```
       1 -66.4044       2 -73.9250       3 -74.2555       4 -74.2081       5 -74.2316
       6 -74.3143       7 -74.1598       8 -74.1992       9 -74.3774      10 -73.9771
      11 -74.1825      12 -74.0112      13 -74.1551      14 -74.1477      15 -74.1307
      16 -74.0168      17 -74.2828      18 -74.1511      19 -74.1727      20 -74.0319
      21 -74.0980      22 -74.0440      23 -73.9709      24 -74.3769      25 -74.0386
      26 -74.0431      27 -74.3887      28 -74.1776      29 -74.0020      30 -74.2299
      31 -74.3694      32 -74.0955      33 -74.0623      34 -74.3488      35 -73.9927
      36 -74.0878      37 -73.9362      38 -74.1799      39 -74.1899      40 -74.2348
      41 -74.3644      42 -74.2089      43 -74.2249      44 -74.0971      45 -73.9055
      46 -74.1659      47 -73.9267      48 -74.0936      49 -74.2805      50 -74.0758
      51 -74.1408      52 -74.2696      53 -74.5886      54 -74.1437      55 -74.5192
      56 -74.1216      57 -74.3705      58 -74.1015      59 -74.1193      60 -74.3603
      61 -74.1011      62 -74.0728      63 -74.2041      64 -74.1745      65 -73.9989
      66 -74.2171      67 -74.4165      68 -74.0991      69 -74.0261      70 -74.4279
      71 -74.0461      72 -74.1532      73 -11.3370      74 -11.3531      75 -11.3776
      76 -11.3344      77 -11.3801      78 -11.3188      79 -11.3604      80 -11.3547
      81 -77.9286      82 -77.9145      83 -77.9675      84 -77.8547      85 -94.3304
      86 -94.2694      87 -94.2561      88 -94.2626      89 -94.3405      90 -94.2631
      91 -94.3660      92 -94.1586      93 -94.2372      94 -94.2929      95 -94.3577
      96 -94.3166      97 -94.3367      98 -94.3617      99 -94.2394     100 -94.2445
     101 -94.1294     102 -94.3035     103 -94.3164     104 -94.4501     105 -94.2723
     106 -94.1808     107 -94.3137     108 -94.2858     109 -43.5402     110 -43.5618
     111 -43.4748     112 -43.3225     113 -43.6917     114 -43.6600     115 -43.6326
     116 -43.6111     117 -90.0976     118 -90.0344     119 -90.0948     120 -90.0415
```

The point-charge model gives +0.096 eV for the images. Beyond 6.36 Å the 41 far atoms' potentials differ from the model's by −0.022 V, with a scatter of 0.023 V. So E_corr = 0.096 − (−1)(−0.022) = +0.074 eV.

E_defect − E_perfect = −1933.6345 − (−1938.6861) = 5.052 eV.

With the second sampling of k the same atoms gave this.

```
   1 F= -.19336361E+04 E0= -.19336361E+04  d E =-.370358E-25
```

There the difference is −1933.6362 − (−1938.7025) = 5.066 eV. The error bar is √(0.015² + 0.023² + 0.002²), which is rounded to 0.03 eV.

Against the pure elements, with E_F = 0, E_f = 5.052 + (0.074) + (−5.676) − (−8.919) + (−1)(3.436) = 4.93 ± 0.03 eV. It becomes 4.93 + (−1.44) − (0.00) = 3.49 eV when fixed by the rival phases.

##### Its transition levels

Its lowest states cross where E_F = (4.26 − (3.80))/1 = 0.47 eV, from +1 to 0 and E_F = (4.93 − (4.26))/1 = 0.67 eV, from 0 to −1.

#### The H interstitial, from void 4

##### Charge +1, started as a proton on O

VASP printed this energy after each step of the relaxation, in eV, and then these last iterations.

```
   1 F= -.19461577E+04 E0= -.19461577E+04  d E =-.424568E-35
   1 F= -.19466974E+04 E0= -.19466974E+04  d E =-.194670E+04
   2 F= -.19469360E+04 E0= -.19469360E+04  d E =-.194694E+04
   3 F= -.19469795E+04 E0= -.19469795E+04  d E =-.194698E+04
   4 F= -.19470663E+04 E0= -.19470663E+04  d E =-.194707E+04
   5 F= -.19470718E+04 E0= -.19470718E+04  d E =-.194707E+04
   6 F= -.19471050E+04 E0= -.19471050E+04  d E =-.194711E+04
   7 F= -.19471093E+04 E0= -.19471093E+04  d E =-.194711E+04
   8 F= -.19471284E+04 E0= -.19471284E+04  d E =-.194713E+04
   9 F= -.19471250E+04 E0= -.19471250E+04  d E =-.194713E+04
  10 F= -.19471453E+04 E0= -.19471453E+04  d E =-.194715E+04
  11 F= -.19471470E+04 E0= -.19471470E+04  d E =-.194715E+04
  12 F= -.19471552E+04 E0= -.19471552E+04  d E =-.194716E+04
  13 F= -.19471559E+04 E0= -.19471559E+04  d E =-.194716E+04
  14 F= -.19471583E+04 E0= -.19471583E+04  d E =-.194716E+04
  15 F= -.19471556E+04 E0= -.19471556E+04  d E =-.194716E+04
  16 F= -.19471620E+04 E0= -.19471620E+04  d E =-.194716E+04
  17 F= -.19471607E+04 E0= -.19471607E+04  d E =-.194716E+04
  18 F= -.19471638E+04 E0= -.19471638E+04  d E =-.194716E+04
  19 F= -.19471619E+04 E0= -.19471619E+04  d E =-.194716E+04
  20 F= -.19471650E+04 E0= -.19471650E+04  d E =-.194716E+04
  21 F= -.19471634E+04 E0= -.19471634E+04  d E =-.194716E+04
   1 F= -.19471657E+04 E0= -.19471657E+04  d E =-.115017E-15

       N       E                     dE             d eps       ncg     rms          rms(c)
...
DAV:   3    -0.194717798934E+04    0.31848E-01   -0.35579E-02  1032   0.738E-01    0.709E-01
DAV:   4    -0.194716576901E+04    0.12220E-01   -0.11684E-01  1168   0.110E+00    0.349E-01
DAV:   5    -0.194716751265E+04   -0.17436E-02   -0.37105E-02   848   0.398E-01    0.358E-01
DAV:   6    -0.194716618063E+04    0.13320E-02   -0.22906E-02   880   0.314E-01    0.146E-01
DAV:   7    -0.194716590408E+04    0.27655E-03   -0.31780E-03   848   0.147E-01    0.889E-02
DAV:   8    -0.194716572078E+04    0.18330E-03   -0.98963E-04   608   0.132E-01
   1 F= -.19471657E+04 E0= -.19471657E+04  d E =-.115017E-15

  free  energy   TOTEN  =     -1947.16572078 eV
  energy  without entropy=    -1947.16572078  energy(sigma->0) =    -1947.16572078
```

At this charge every ion could keep its nominal one. It started from the perfect crystal's positions. In 23 steps F fell by 1.01 eV, E0 ended at −1947.1657 eV, and the largest force ended at 0.050 eV/Å. Its electrons are even in number, and this run had no unpaired spins. The relaxation and the second sampling of k took 42 min of wall time on 16 CPU cores.

Its atoms are H 1, O 2 to 73, K 74 to 81, Ag 82 to 85, Sb 86 to 109, Hg 110 to 117 and Tl 118 to 121. These are the relaxed atoms nearest to the defect, and any others that moved far.

| Atom | From the defect (Å) | Offset x, y, z (Å) | Moved (Å) |
|---|---|---|---|
| H1 (the defect's) | 0.00 | 0.00 0.00 0.00 |  |
| O11 | 0.98 | 0.83 −0.51 −0.04 | 0.04 |
| O38 | 2.26 | −1.34 −1.07 −1.46 | 0.07 |
| O54 | 2.40 | 0.92 2.09 0.74 | 0.06 |
| Sb88 | 2.48 | 0.44 −1.85 −1.59 | 0.14 |
| Hg116 | 2.49 | −1.46 2.00 −0.24 | 0.35 |
| Sb90 | 2.57 | 2.40 0.84 0.36 | 0.12 |
| O9 | 3.07 | 2.23 1.50 −1.49 | 0.03 |
| O7 | 3.12 | 0.09 −3.12 −0.12 | 0.04 |
| O13 | 3.16 | 0.85 −0.54 −2.99 | 0.02 |
| O15 | 3.18 | 2.34 0.06 2.16 | 0.03 |
| Hg117 | 3.57 | −1.33 1.75 −2.81 | 0.03 |
| O56 | 3.59 | −1.36 2.64 2.01 | 0.03 |
| O48 | 3.62 | −3.59 −0.46 −0.06 | 0.05 |

VASP's levels round the last filled one were these, in eV.

```
 k-point     1 :       0.1470   -0.1470    0.2920
  band No.  band energies     occupation
    395       3.0809      2.00000
    396       3.1340      2.00000
    397       3.2132      2.00000
    398       3.3252      2.00000
    399       3.6792      2.00000
    400       3.7618      2.00000
    401       5.6910      0.00000
    402       5.7900      0.00000
    403       5.9330      0.00000
    404       6.2384      0.00000
    405       6.3007      0.00000
    406       6.3985      0.00000
```

The mean potential at the atoms differs from the perfect cell's so that +0.006 eV is added to each, and the perfect cell's highest filled level, 3.748 eV, is taken away. The shares are from VASP's projections on the atoms.

| Band | Level (eV) | Filling | Atoms spanned | Largest shares |
|---|---|---|---|---|
| 400 | 0.02 | 1.00 | 24.2 | Ag85 10%, Hg115 7%, Hg114 7% |
| 401 | 1.95 | 0.00 | 79.7 | Hg110 3%, Hg114 3%, Hg111 3% |

VASP's potentials at the atoms were these, in eV.

```
       1 -38.2834       2 -73.9133       3 -74.1865       4 -74.1133       5 -74.5210
       6 -74.3242       7 -74.3029       8 -74.3604       9 -74.4174      10 -73.9707
      11 -76.1082      12 -74.1323      13 -74.1473      14 -74.2527      15 -74.1706
      16 -74.0263      17 -74.3597      18 -74.4836      19 -74.1145      20 -74.4618
      21 -74.1590      22 -74.3335      23 -74.2234      24 -74.0592      25 -74.3772
      26 -74.0498      27 -74.0092      28 -74.3398      29 -74.2450      30 -74.0091
      31 -74.2609      32 -74.4123      33 -74.0287      34 -73.9609      35 -74.3397
      36 -74.1044      37 -74.0202      38 -74.1017      39 -74.2933      40 -74.1341
      41 -74.1850      42 -74.3379      43 -74.1644      44 -74.2287      45 -74.2598
      46 -73.9429      47 -74.1396      48 -73.9691      49 -74.0492      50 -74.2635
      51 -74.0070      52 -74.0969      53 -74.5944      54 -74.5452      55 -74.2118
      56 -74.5681      57 -74.0411      58 -74.3506      59 -74.1086      60 -74.0460
      61 -74.4118      62 -74.0170      63 -73.9580      64 -74.2552      65 -74.1304
      66 -74.0045      67 -74.2318      68 -74.4082      69 -74.1266      70 -74.0118
      71 -74.4533      72 -74.0485      73 -74.0771      74 -11.3303      75 -11.0934
      76 -11.4057      77 -11.1253      78 -11.2298      79 -11.1856      80 -11.2615
      81 -11.2037      82 -77.9301      83 -78.0516      84 -77.8967      85 -77.9248
      86 -94.2676      87 -94.3644      88 -94.4813      89 -94.2495      90 -94.5501
      91 -94.1824      92 -94.3491      93 -94.3531      94 -94.2542      95 -94.2687
      96 -94.3025      97 -94.2583      98 -94.3600      99 -94.3018     100 -94.1937
     101 -94.2550     102 -94.2480     103 -94.2700     104 -94.4048     105 -94.4212
     106 -94.2001     107 -94.1957     108 -94.2650     109 -94.2516     110 -43.6331
     111 -43.6002     112 -43.5856     113 -43.5304     114 -43.6292     115 -43.5961
     116 -43.8307     117 -43.5533     118 -90.0847     119 -90.0046     120 -89.9308
     121 -89.8971
```

The point-charge model gives +0.096 eV for the images. Beyond 6.36 Å the 42 far atoms' potentials differ from the model's by −0.006 V, with a scatter of 0.047 V. So E_corr = 0.096 − (+1)(−0.006) = +0.102 eV.

E_defect − E_perfect = −1947.1657 − (−1938.6861) = −8.480 eV.

With the second sampling of k the same atoms gave this.

```
   1 F= -.19471821E+04 E0= -.19471821E+04  d E =-.505218E-14
```

There the difference is −1947.1822 − (−1938.7025) = −8.480 eV. The error bar is √(0.000² + 0.047² + 0.002²), which is rounded to 0.05 eV.

Against the pure elements, with E_F = 0, E_f = −8.480 + (0.102) − (−3.410) + (+1)(3.436) = −1.53 ± 0.05 eV. It becomes −1.53 − (−0.90) = −0.63 eV when fixed by the rival phases.

##### Charge +1, another start

VASP printed this energy after each step of the relaxation, in eV, and then these last iterations.

```
   1 F= -.19438775E+04 E0= -.19438711E+04  d E =-.127541E-01
   1 F= -.19438519E+04 E0= -.19438513E+04  d E =-.194385E+04
   2 F= -.19441515E+04 E0= -.19441499E+04  d E =-.194415E+04
   3 F= -.19441235E+04 E0= -.19441231E+04  d E =-.194412E+04
   4 F= -.19441981E+04 E0= -.19441972E+04  d E =-.194420E+04
   5 F= -.19442325E+04 E0= -.19442322E+04  d E =-.194423E+04
   6 F= -.19442454E+04 E0= -.19442454E+04  d E =-.194425E+04
   7 F= -.19442808E+04 E0= -.19442808E+04  d E =-.194428E+04
   8 F= -.19443448E+04 E0= -.19443448E+04  d E =-.194434E+04
   9 F= -.19444327E+04 E0= -.19444327E+04  d E =-.194443E+04
  10 F= -.19445528E+04 E0= -.19445528E+04  d E =-.194455E+04
  11 F= -.19446269E+04 E0= -.19446269E+04  d E =-.194463E+04
  12 F= -.19446903E+04 E0= -.19446903E+04  d E =-.194469E+04
  13 F= -.19446769E+04 E0= -.19446769E+04  d E =-.194468E+04
  14 F= -.19447708E+04 E0= -.19447708E+04  d E =-.194477E+04
  15 F= -.19447705E+04 E0= -.19447705E+04  d E =-.194477E+04
  16 F= -.19448216E+04 E0= -.19448216E+04  d E =-.194482E+04
  17 F= -.19448217E+04 E0= -.19448217E+04  d E =-.194482E+04
  18 F= -.19448489E+04 E0= -.19448489E+04  d E =-.194485E+04
  19 F= -.19448462E+04 E0= -.19448462E+04  d E =-.194485E+04
  20 F= -.19448598E+04 E0= -.19448598E+04  d E =-.194486E+04
  21 F= -.19448598E+04 E0= -.19448598E+04  d E =-.194486E+04
  22 F= -.19448638E+04 E0= -.19448638E+04  d E =-.194486E+04
  23 F= -.19448646E+04 E0= -.19448646E+04  d E =-.194486E+04
  24 F= -.19448661E+04 E0= -.19448661E+04  d E =-.194487E+04
  25 F= -.19448665E+04 E0= -.19448665E+04  d E =-.194487E+04
   1 F= -.19448675E+04 E0= -.19448675E+04  d E =-.319002E-22

       N       E                     dE             d eps       ncg     rms          rms(c)
...
DAV:   2    -0.194488954383E+04    0.67691E-01   -0.34797E-01   836   0.154E+00    0.143E+00
DAV:   3    -0.194486896975E+04    0.20574E-01   -0.69753E-02   984   0.723E-01    0.890E-01
DAV:   4    -0.194486791825E+04    0.10515E-02   -0.53790E-02   968   0.593E-01    0.367E-01
DAV:   5    -0.194486780332E+04    0.11493E-03   -0.10014E-02   912   0.239E-01    0.199E-01
DAV:   6    -0.194486769725E+04    0.10607E-03   -0.44566E-03   824   0.139E-01    0.997E-02
DAV:   7    -0.194486754398E+04    0.15328E-03   -0.31791E-04   448   0.620E-02
   1 F= -.19448675E+04 E0= -.19448675E+04  d E =-.319002E-22

  free  energy   TOTEN  =     -1944.86754398 eV
  energy  without entropy=    -1944.86754398  energy(sigma->0) =    -1944.86754398
```

At this charge every ion could keep its nominal one. It started from PET-MAD's structure, slightly shaken. In 27 steps F fell by 0.99 eV, E0 ended at −1944.8675 eV, and the largest force ended at 0.059 eV/Å. Its electrons are even in number, and this run had no unpaired spins. The relaxation and the second sampling of k took 64 min of wall time on 16 CPU cores.

Its atoms are H 1, O 2 to 73, K 74 to 81, Ag 82 to 85, Sb 86 to 109, Hg 110 to 117 and Tl 118 to 121. These are the relaxed atoms nearest to the defect, and any others that moved far.

| Atom | From the defect (Å) | Offset x, y, z (Å) | Moved (Å) |
|---|---|---|---|
| H1 (the defect's) | 0.00 | 0.00 0.00 0.00 |  |
| Hg116 | 1.69 | −0.56 1.21 −1.03 | 1.31 |
| K79 | 2.57 | −2.17 −1.26 0.55 | 0.37 |
| O11 | 2.57 | 1.84 0.03 −1.80 | 0.18 |
| K78 | 2.59 | −0.39 1.22 2.25 | 0.19 |
| Tl118 | 2.71 | 2.04 −1.74 0.37 | 0.19 |
| O21 | 3.24 | −0.41 −3.18 0.51 | 0.06 |
| O7 | 3.24 | 0.92 −2.56 −1.77 | 0.05 |
| O48 | 3.28 | −2.78 −0.03 −1.75 | 0.12 |
| O38 | 3.30 | −0.51 −0.59 −3.20 | 0.08 |
| O56 | 3.31 | −0.43 3.25 0.47 | 0.13 |
| O15 | 3.33 | 3.23 0.63 0.51 | 0.02 |
| O54 | 3.34 | 1.81 2.65 −0.91 | 0.06 |
| O73 | 3.34 | 1.85 −0.01 2.78 | 0.04 |
| Hg117 | 4.46 | −0.88 1.75 −4.01 | 0.86 |
| Hg115 | 4.63 | 0.70 3.54 −2.90 | 1.57 |
| Hg114 | 6.36 | −0.46 1.13 6.24 | 0.64 |

These pairs are much closer than any of their kind in the perfect crystal: K–Hg at 3.29 Å and K–Hg at 3.35 Å.

VASP's levels round the last filled one were these, in eV.

```
 k-point     1 :       0.1470   -0.1470    0.2920
  band No.  band energies     occupation
    395       3.0927      2.00000
    396       3.1365      2.00000
    397       3.1972      2.00000
    398       3.3348      2.00000
    399       3.3864      2.00000
    400       3.7176      2.00000
    401       4.7612      0.00000
    402       5.7307      0.00000
    403       5.8788      0.00000
    404       6.0322      0.00000
    405       6.2845      0.00000
    406       6.3668      0.00000
```

The mean potential at the atoms differs from the perfect cell's so that +0.007 eV is added to each, and the perfect cell's highest filled level, 3.748 eV, is taken away. The shares are from VASP's projections on the atoms.

| Band | Level (eV) | Filling | Atoms spanned | Largest shares |
|---|---|---|---|---|
| 400 | −0.02 | 1.00 | 14.6 | Ag83 14%, Hg110 12%, Hg111 11% |
| 401 | 1.02 | 0.00 | 7.3 | Hg114 34%, Ag85 6%, Ag84 6% |

VASP's potentials at the atoms were these, in eV.

```
       1 -33.8553       2 -73.9210       3 -74.4615       4 -74.1548       5 -74.2208
       6 -74.3262       7 -74.1747       8 -74.2554       9 -74.2114      10 -73.8347
      11 -74.0664      12 -73.9237      13 -74.0589      14 -74.2807      15 -74.0031
      16 -74.0392      17 -74.5422      18 -74.5182      19 -74.1774      20 -74.4710
      21 -74.0219      22 -74.3800      23 -74.1005      24 -74.0497      25 -74.4654
      26 -74.0546      27 -73.9152      28 -73.9737      29 -74.1506      30 -73.9188
      31 -74.2253      32 -74.4287      33 -74.1447      34 -73.9325      35 -74.4295
      36 -74.1015      37 -74.0067      38 -74.3727      39 -74.2126      40 -74.2872
      41 -74.3969      42 -74.5484      43 -74.3320      44 -74.6913      45 -74.3933
      46 -74.5027      47 -74.2270      48 -74.2784      49 -74.2995      50 -74.2100
      51 -74.0947      52 -73.9848      53 -74.3246      54 -74.3898      55 -74.0738
      56 -74.2493      57 -74.2619      58 -74.5655      59 -74.1707      60 -74.0469
      61 -74.4150      62 -74.4054      63 -74.2306      64 -74.3710      65 -74.1435
      66 -74.0473      67 -74.3841      68 -73.9788      69 -73.9962      70 -74.0087
      71 -74.7088      72 -74.6560      73 -74.0647      74 -11.1800      75 -11.1603
      76 -11.1983      77 -11.2784      78 -10.8667      79 -10.7878      80 -11.2674
      81 -11.3888      82 -77.8445      83 -77.9402      84 -78.0567      85 -78.0204
      86 -94.4154      87 -94.3319      88 -94.2596      89 -94.1850      90 -94.2140
      91 -94.2375      92 -94.4130      93 -94.3951      94 -94.1836      95 -94.1308
      96 -94.3738      97 -94.2572      98 -94.3498      99 -94.4207     100 -94.3365
     101 -94.5018     102 -94.4131     103 -94.1989     104 -94.3285     105 -94.3428
     106 -94.2971     107 -94.3921     108 -94.2531     109 -94.3006     110 -43.5924
     111 -43.5775     112 -43.4950     113 -43.4717     114 -44.2295     115 -43.6572
     116 -43.5900     117 -43.7856     118 -89.7712     119 -89.8692     120 -89.9495
     121 -90.1576
```

The point-charge model gives +0.096 eV for the images. Beyond 6.36 Å the 35 far atoms' potentials differ from the model's by +0.058 V, with a scatter of 0.100 V. So E_corr = 0.096 − (+1)(0.058) = +0.039 eV.

E_defect − E_perfect = −1944.8675 − (−1938.6861) = −6.181 eV.

With the second sampling of k the same atoms gave this.

```
   1 F= -.19448588E+04 E0= -.19448588E+04  d E =-.879909E-28
```

There the difference is −1944.8588 − (−1938.7025) = −6.156 eV. The error bar is √(0.025² + 0.100² + 0.003²), which is rounded to 0.11 eV.

Against the pure elements, with E_F = 0, E_f = −6.181 + (0.039) − (−3.410) + (+1)(3.436) = 0.70 ± 0.11 eV. It becomes 0.70 − (−0.90) = 1.60 eV when fixed by the rival phases. The first start shown for this charge has a formation energy lower by 2.235 eV, and that one counts.

##### Charge 0

VASP printed this energy after each step of the relaxation, in eV, and then these last iterations.

```
   1 F= -.19402250E+04 E0= -.19402231E+04  d E =-.389256E-02  mag=     1.0007
   1 F= -.19399106E+04 E0= -.19399106E+04  d E =-.193991E+04  mag=     1.0003
   2 F= -.19403753E+04 E0= -.19403749E+04  d E =-.194038E+04  mag=     1.0001
   3 F= -.19404591E+04 E0= -.19404591E+04  d E =-.194046E+04  mag=     1.0003
   4 F= -.19404907E+04 E0= -.19404906E+04  d E =-.194049E+04  mag=     0.9999
   5 F= -.19404957E+04 E0= -.19404957E+04  d E =-.194050E+04  mag=     0.9998
   6 F= -.19405007E+04 E0= -.19405007E+04  d E =-.194050E+04  mag=     1.0000
   7 F= -.19405014E+04 E0= -.19405014E+04  d E =-.194050E+04  mag=     1.0000
   8 F= -.19405038E+04 E0= -.19405038E+04  d E =-.194050E+04  mag=     1.0000
   9 F= -.19405025E+04 E0= -.19405024E+04  d E =-.194050E+04  mag=     0.9999
  10 F= -.19405049E+04 E0= -.19405049E+04  d E =-.194050E+04  mag=     1.0000
  11 F= -.19405047E+04 E0= -.19405047E+04  d E =-.194050E+04  mag=     1.0000
  12 F= -.19405060E+04 E0= -.19405059E+04  d E =-.194051E+04  mag=     1.0001
   1 F= -.19405054E+04 E0= -.19405054E+04  d E =-.159446E-04  mag=     1.0000

       N       E                     dE             d eps       ncg     rms          rms(c)
...
DAV:   2    -0.194054466361E+04    0.88005E-01   -0.46595E-01  1712   0.272E+00    0.204E+00
DAV:   3    -0.194051892574E+04    0.25738E-01   -0.81683E-02  1704   0.123E+00    0.881E-01
DAV:   4    -0.194050414633E+04    0.14779E-01   -0.91091E-02  1976   0.777E-01    0.400E-01
DAV:   5    -0.194050586539E+04   -0.17191E-02   -0.25383E-02  1728   0.341E-01    0.281E-01
DAV:   6    -0.194050546322E+04    0.40218E-03   -0.51344E-03  1720   0.153E-01    0.149E-01
DAV:   7    -0.194050541967E+04    0.43545E-04   -0.98626E-04  1280   0.797E-02
   1 F= -.19405054E+04 E0= -.19405054E+04  d E =-.159446E-04  mag=     1.0000

  free  energy   TOTEN  =     -1940.50541967 eV
  energy  without entropy=    -1940.50540373  energy(sigma->0) =    -1940.50541170
```

It started from PET-MAD's structure, with the bonds round one or two ions bent to hold the extra charge, slightly shaken. In 14 steps F fell by 0.28 eV, E0 ended at −1940.5054 eV, and the largest force ended at 0.045 eV/Å. The cell's moment is 1.00 μB. The relaxation and the second sampling of k took 40 min of wall time on 16 CPU cores.

Its atoms are H 1, O 2 to 73, K 74 to 81, Ag 82 to 85, Sb 86 to 109, Hg 110 to 117 and Tl 118 to 121. These are the relaxed atoms nearest to the defect, and any others that moved far or hold much spin, with the moments that VASP found in their spheres.

| Atom | From the defect (Å) | Offset x, y, z (Å) | Moved (Å) | Moment (μB) |
|---|---|---|---|---|
| H1 (the defect's) | 0.00 | 0.00 0.00 0.00 |  | 0.00 |
| Hg116 | 1.69 | −0.23 0.99 −1.36 | 0.83 | 0.05 |
| K78 | 2.48 | −0.15 0.75 2.36 | 0.11 | 0.00 |
| K79 | 2.51 | −1.81 −1.59 0.70 | 0.19 | 0.00 |
| O11 | 2.65 | 2.10 −0.47 −1.55 | 0.16 | 0.01 |
| O56 | 2.90 | −0.21 2.81 0.68 | 0.15 | 0.01 |
| O48 | 3.01 | −2.54 −0.45 −1.55 | 0.09 | 0.01 |
| O54 | 3.17 | 2.08 2.27 −0.78 | 0.06 | 0.02 |
| O38 | 3.21 | −0.25 −1.04 −3.02 | 0.09 | 0.03 |
| Tl118 | 3.27 | 2.32 −2.23 0.58 | 0.15 | 0.00 |
| O17 | 3.42 | −2.51 2.20 −0.73 | 0.03 | 0.02 |
| O15 | 3.54 | 3.47 0.18 0.71 | 0.03 | 0.00 |
| O7 | 3.62 | 1.20 −3.03 −1.58 | 0.04 | 0.00 |
| O73 | 3.65 | 2.09 −0.48 2.95 | 0.02 | 0.00 |
| Hg117 | 4.35 | 0.01 1.90 −3.92 | 0.38 | 0.06 |

VASP's levels round the last filled one were these, in eV.

```
 spin component 1
 k-point     1 :       0.1470   -0.1470    0.2920
  band No.  band energies     occupation
    396       3.0998      1.00000
    397       3.2011      1.00000
    398       3.2766      1.00000
    399       3.4001      1.00000
    400       3.6403      1.00000
    401       3.7035      1.00000
    402       5.6791      0.00000
    403       5.7973      0.00000
    404       5.9789      0.00000
    405       6.2210      0.00000
    406       6.3741      0.00000
    407       6.6872      0.00000
 spin component 2
 k-point     1 :       0.1470   -0.1470    0.2920
  band No.  band energies     occupation
    395       3.0797      1.00000
    396       3.1228      1.00000
    397       3.2437      1.00000
    398       3.3187      1.00000
    399       3.4734      1.00000
    400       3.7240      0.99985
    401       3.8264      0.00015
    402       5.7017      0.00000
    403       5.8307      0.00000
    404       6.0070      0.00000
    405       6.2344      0.00000
    406       6.3834      0.00000
```

The mean potential at the atoms differs from the perfect cell's so that +0.008 eV is added to each, and the perfect cell's highest filled level, 3.748 eV, is taken away. The shares are from VASP's projections on the atoms.

| Spin | Band | Level (eV) | Filling | Atoms spanned | Largest shares |
|---|---|---|---|---|---|
| up | 401 | −0.04 | 1.00 | 27.1 | Ag83 10%, Hg117 6%, Hg114 6% |
| up | 402 | 1.94 | 0.00 | 48 | Hg114 9%, Hg115 7% |
| down | 400 | −0.02 | 1.00 | 29.9 | Ag83 8%, Ag85 7%, Hg110 6% |
| down | 401 | 0.09 | 0.00 | 24.3 | Ag83 10%, Hg114 8%, Hg117 7% |

The defect, or an ion beside it, has taken one or more electrons from the host, each of which leaves a hole. The orbital that holds the hole, or part of it, spans 24.3 atoms and lies near the valence band's edge, so the hole has gone to the band. From this start the defect doesn't localise that carrier, so this isn't counted as a charge state of its own. The carrier is taken as free, which leaves out any weaker binding.

##### Charge −1

VASP printed this energy after each step of the relaxation, in eV, and then these last iterations.

```
   1 F= -.19365261E+04 E0= -.19365261E+04  d E =-.106881E-24
   1 F= -.19364471E+04 E0= -.19364471E+04  d E =-.193645E+04
   2 F= -.19366541E+04 E0= -.19366541E+04  d E =-.193665E+04
   3 F= -.19366636E+04 E0= -.19366636E+04  d E =-.193666E+04
   4 F= -.19366911E+04 E0= -.19366911E+04  d E =-.193669E+04
   5 F= -.19366991E+04 E0= -.19366991E+04  d E =-.193670E+04
   6 F= -.19367030E+04 E0= -.19367030E+04  d E =-.193670E+04
   7 F= -.19367048E+04 E0= -.19367048E+04  d E =-.193670E+04
   8 F= -.19367060E+04 E0= -.19367060E+04  d E =-.193671E+04
   9 F= -.19367066E+04 E0= -.19367066E+04  d E =-.193671E+04
  10 F= -.19367072E+04 E0= -.19367072E+04  d E =-.193671E+04
  11 F= -.19367069E+04 E0= -.19367069E+04  d E =-.193671E+04
  12 F= -.19367075E+04 E0= -.19367075E+04  d E =-.193671E+04
   1 F= -.19367072E+04 E0= -.19367072E+04  d E =-.224108E-13

       N       E                     dE             d eps       ncg     rms          rms(c)
...
DAV:   2    -0.193674205974E+04    0.84447E-01   -0.45097E-01   848   0.160E+00    0.131E+00
DAV:   3    -0.193671133970E+04    0.30720E-01   -0.75155E-02  1000   0.765E-01    0.744E-01
DAV:   4    -0.193670788698E+04    0.34527E-02   -0.77071E-02  1008   0.729E-01    0.339E-01
DAV:   5    -0.193670766080E+04    0.22617E-03   -0.16605E-02   928   0.281E-01    0.247E-01
DAV:   6    -0.193670737910E+04    0.28170E-03   -0.80633E-03   864   0.179E-01    0.102E-01
DAV:   7    -0.193670719099E+04    0.18811E-03   -0.66603E-04   504   0.753E-02
   1 F= -.19367072E+04 E0= -.19367072E+04  d E =-.224108E-13

  free  energy   TOTEN  =     -1936.70719099 eV
  energy  without entropy=    -1936.70719099  energy(sigma->0) =    -1936.70719099
```

It has 2 electrons more than the nominal charges would give. It started from PET-MAD's structure, slightly shaken. In 14 steps F fell by 0.18 eV, E0 ended at −1936.7072 eV, and the largest force ended at 0.031 eV/Å. Its electrons are even in number, and this run had no unpaired spins. The relaxation and the second sampling of k took 23 min of wall time on 16 CPU cores.

Its atoms are H 1, O 2 to 73, K 74 to 81, Ag 82 to 85, Sb 86 to 109, Hg 110 to 117 and Tl 118 to 121. These are the relaxed atoms nearest to the defect, and any others that moved far.

| Atom | From the defect (Å) | Offset x, y, z (Å) | Moved (Å) |
|---|---|---|---|
| H1 (the defect's) | 0.00 | 0.00 0.00 0.00 |  |
| Hg116 | 1.69 | −0.19 0.97 −1.37 | 0.73 |
| K78 | 2.50 | −0.11 0.65 2.41 | 0.08 |
| K79 | 2.52 | −1.73 −1.66 0.77 | 0.15 |
| O11 | 2.65 | 2.15 −0.59 −1.45 | 0.16 |
| O56 | 2.84 | −0.17 2.73 0.79 | 0.17 |
| O48 | 2.95 | −2.51 −0.55 −1.46 | 0.10 |
| O54 | 3.14 | 2.15 2.18 −0.68 | 0.06 |
| O38 | 3.18 | −0.21 −1.17 −2.95 | 0.12 |
| O17 | 3.33 | −2.50 2.12 −0.63 | 0.05 |
| Tl118 | 3.39 | 2.38 −2.33 0.65 | 0.13 |
| O15 | 3.61 | 3.52 0.08 0.79 | 0.02 |
| O7 | 3.69 | 1.25 −3.13 −1.49 | 0.04 |
| O52 | 3.74 | 2.12 2.11 2.25 | 0.02 |
| Hg117 | 4.30 | 0.03 1.88 −3.86 | 0.36 |

VASP's levels round the last filled one were these, in eV.

```
 k-point     1 :       0.1470   -0.1470    0.2920
  band No.  band energies     occupation
    396       3.1862      2.00000
    397       3.2720      2.00000
    398       3.3349      2.00000
    399       3.4735      2.00000
    400       3.7017      2.00000
    401       3.7858      2.00000
    402       5.6951      0.00000
    403       5.8718      0.00000
    404       6.0197      0.00000
    405       6.2139      0.00000
    406       6.3723      0.00000
    407       6.7587      0.00000
```

The mean potential at the atoms differs from the perfect cell's so that −0.006 eV is added to each, and the perfect cell's highest filled level, 3.748 eV, is taken away. The shares are from VASP's projections on the atoms.

| Band | Level (eV) | Filling | Atoms spanned | Largest shares |
|---|---|---|---|---|
| 401 | 0.03 | 1.00 | 19 | Ag83 16%, Hg117 7%, Hg111 6% |
| 402 | 1.94 | 0.00 | 80 | Hg114 3%, Hg113 3% |

VASP's potentials at the atoms were these, in eV.

```
       1 -32.9940       2 -73.9427       3 -74.2242       4 -74.2014       5 -74.2901
       6 -74.3447       7 -74.2787       8 -74.2782       9 -74.3814      10 -73.9923
      11 -74.1619      12 -74.0343      13 -74.1457      14 -74.2305      15 -74.1889
      16 -74.1296      17 -74.2140      18 -74.5957      19 -74.1075      20 -74.5038
      21 -74.1541      22 -74.4048      23 -74.1848      24 -74.1430      25 -74.3889
      26 -74.0477      27 -74.0799      28 -74.3197      29 -74.2193      30 -74.0441
      31 -74.2750      32 -74.4403      33 -74.1047      34 -74.0245      35 -74.4115
      36 -74.0785      37 -74.0387      38 -73.9930      39 -74.2829      40 -74.2420
      41 -74.2321      42 -74.3755      43 -74.2087      44 -74.2655      45 -74.3762
      46 -73.9416      47 -74.1906      48 -74.0278      49 -74.1185      50 -74.2380
      51 -74.1273      52 -74.0998      53 -74.4294      54 -74.3931      55 -74.2111
      56 -73.9672      57 -74.1502      58 -74.3850      59 -74.0315      60 -73.9998
      61 -74.4448      62 -74.0816      63 -74.0566      64 -74.3513      65 -74.1551
      66 -74.0431      67 -74.0739      68 -74.1719      69 -74.1326      70 -74.0923
      71 -74.4354      72 -74.0868      73 -74.1317      74 -11.4072      75 -11.3544
      76 -11.3204      77 -11.4190      78 -10.9250      79 -10.9360      80 -11.4060
      81 -11.3712      82 -77.9397      83 -77.7362      84 -77.9947      85 -77.9890
      86 -94.3335      87 -94.4157      88 -94.3170      89 -94.2785      90 -94.3799
      91 -94.2864      92 -94.3191      93 -94.4594      94 -94.3202      95 -94.2975
      96 -94.3717      97 -94.2952      98 -94.3804      99 -94.3755     100 -94.2664
     101 -94.3031     102 -94.3549     103 -94.3300     104 -94.4365     105 -94.3563
     106 -94.2626     107 -94.2585     108 -94.2833     109 -94.3305     110 -43.6668
     111 -43.6530     112 -43.6526     113 -43.6259     114 -43.6759     115 -43.6427
     116 -42.9732     117 -43.3890     118 -90.0009     119 -90.0658     120 -90.0957
     121 -90.0229
```

The point-charge model gives +0.096 eV for the images. Beyond 6.36 Å the 40 far atoms' potentials differ from the model's by −0.018 V, with a scatter of 0.057 V. So E_corr = 0.096 − (−1)(−0.018) = +0.078 eV.

E_defect − E_perfect = −1936.7072 − (−1938.6861) = 1.979 eV.

With the second sampling of k the same atoms gave this.

```
   1 F= -.19367271E+04 E0= -.19367271E+04  d E =-.164375E-22
```

There the difference is −1936.7271 − (−1938.7025) = 1.975 eV. The error bar is √(0.004² + 0.057² + 0.001²), which is rounded to 0.06 eV.

Against the pure elements, with E_F = 0, E_f = 1.979 + (0.078) − (−3.410) + (−1)(3.436) = 2.03 ± 0.06 eV. It becomes 2.03 − (−0.90) = 2.93 eV when fixed by the rival phases.

##### Its transition levels

Its lowest states cross where E_F = (2.03 − (−1.53))/2 = 1.78 eV, from +1 to −1.

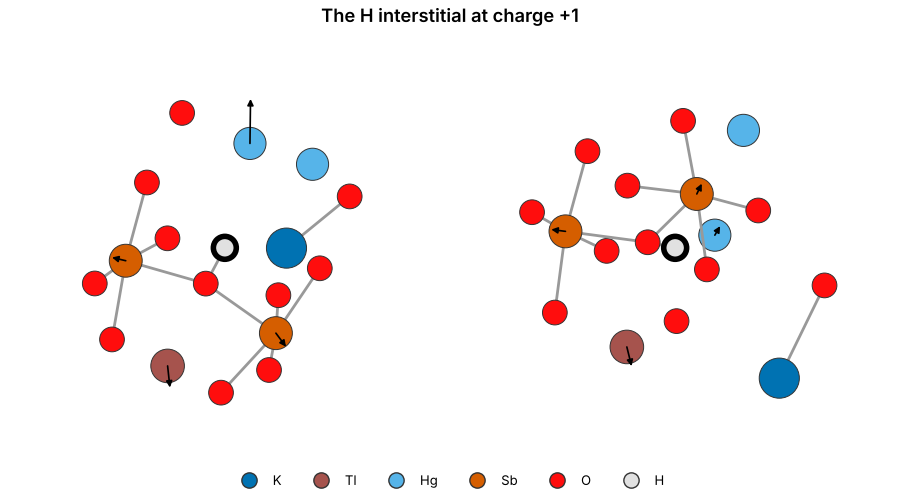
The relaxed atoms within 3.9 Å of the H interstitial at charge +1, in two views. The defect's own atom has a thick black ring. An arrow starts at an atom's new place and shows the move that brought it there, 3 times enlarged, where that is over 0.1 Å.

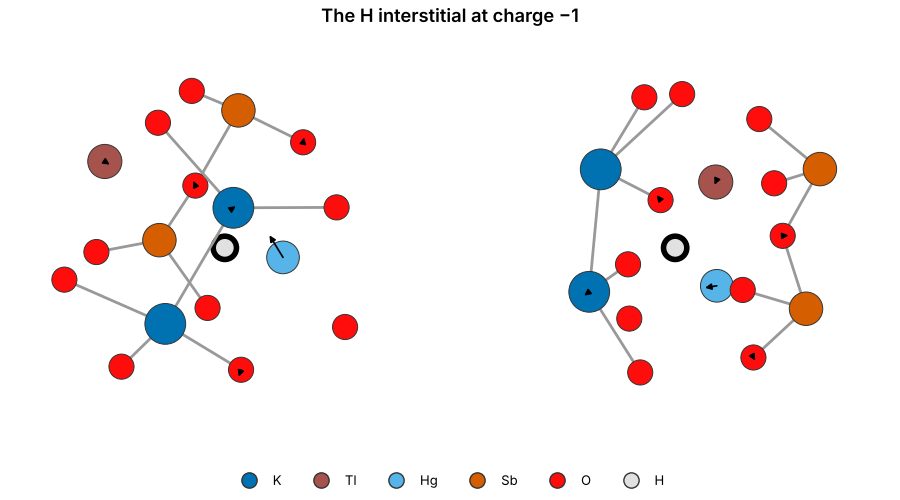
The relaxed atoms within 3.9 Å of the H interstitial at charge −1, in two views. The defect's own atom has a thick black ring. An arrow starts at an atom's new place and shows the move that brought it there, at true scale, where that is over 0.1 Å.

### All the dopants' energies

| Dopant | Charge | fixed by the rival phases (eV) | Error bar (eV) |
|---|---|---|---|
| Sr-on-Hg substitute | +1 | −1.61 | 0.04 |
| Sr-on-Hg substitute | 0 | −0.88 | 0.01 |
| Ti-on-Sb substitute | −1 | 1.92 | 0.02 |
| W-on-Sb substitute | +1 | −1.26 | 0.03 |
| W-on-Sb substitute | 0 | 0.78 | 0.05 |
| W-on-Sb substitute | −1 | 2.28 | 0.09 |
| Ba-on-K substitute | +1 | −2.73 | 0.04 |
| Sr-on-Ag substitute | +1 | −2.09 | 0.04 |
| Sr-on-Ag substitute | 0 | −0.12 | 0.02 |
| Sr-on-Ag substitute | −1 | 1.31 | 0.13 |
| N-on-O substitute | +1 | 2.35 | 0.07 |
| N-on-O substitute | 0 | 2.82 | 0.03 |
| N-on-O substitute | −1 | 3.49 | 0.03 |
| H interstitial | +1 | −0.63 | 0.05 |
| H interstitial | −1 | 2.93 | 0.06 |

These are for a Fermi level at the valence band's top. A value that stays negative at the crystal's own Fermi level means that the dopant would alloy with it, or form a compound that wasn't counted.

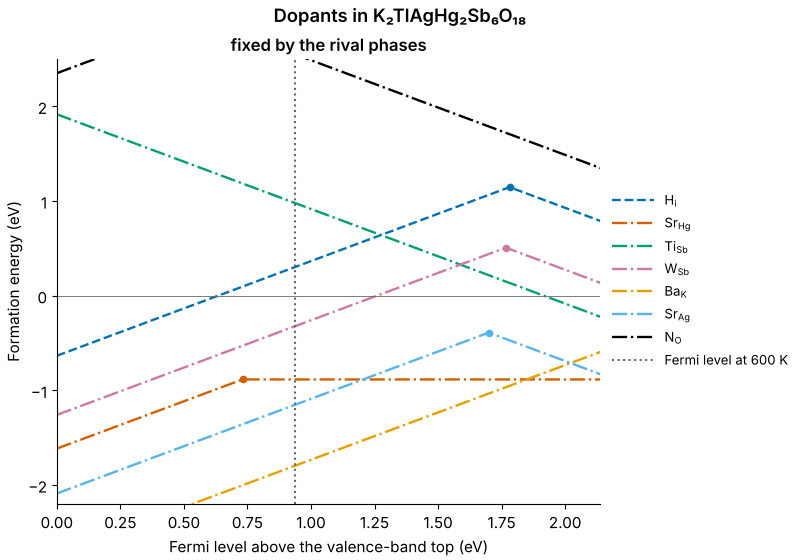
Each dopant's formation energy against the Fermi level, in the lowest of the charge states that gave an energy, at the chemical potentials that the neighbouring phases fix. A line's slope is the charge, and a dot is a transition level. Each dopant is as rich as its element and the binaries that were calculated allow, and its subscript is the site that it takes, or i between the sites. The dotted line is the Fermi level at which the undoped crystal is neutral at 600 K. Lines above 2.5 eV or below −2.2 eV are cut off.

| Dopant | Transition levels (eV above the valence band's top) |
|---|---|
| Sr-on-Hg substitute | (+1/0) at 0.73 ± 0.04 |
| Ti-on-Sb substitute | −1 throughout, of the charges tried |
| W-on-Sb substitute | (+1/−1) at 1.77 ± 0.05 |
| Ba-on-K substitute | +1 throughout, of the charges tried |
| Sr-on-Ag substitute | (+1/−1) at 1.70 ± 0.07 |
| N-on-O substitute | (+1/0) at 0.47 ± 0.05; (0/−1) at 0.67 ± 0.03 |
| H interstitial | (+1/−1) at 1.78 ± 0.04 |

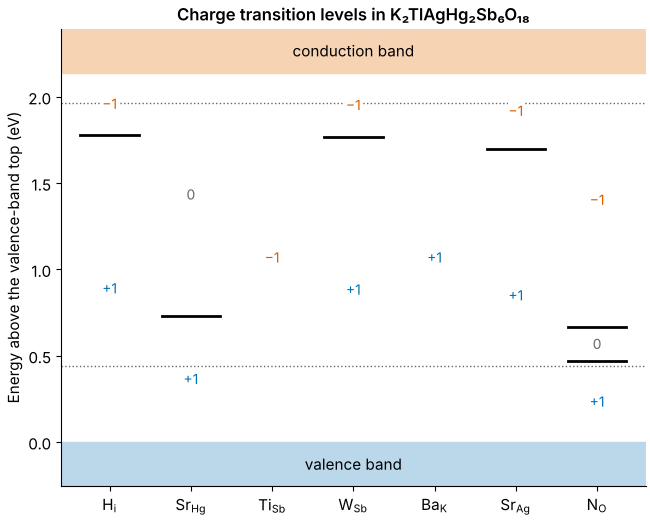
Each dopant's transition levels in the gap, as black bars, with the charge that it takes for a Fermi level between them. Only some charges were tried, so a level can be missing, most of all for a dear defect. One without a bar keeps one of those charges across the gap, and a range too narrow for a label has none. The band edges are HSE06's, and the dotted lines are those of r²SCAN+rVV10.

### What doping would give

For each dopant the neutrality of the crystal was solved again, with 1.0×10¹⁸ of its atoms per cm³ put in whether or not they would dissolve. The native defects reach equilibrium with them at 600 K, and all are then frozen and cooled to 300 K. Where native defects are cheap they take up a dopant's charge, and the carriers stay near the undoped crystal's, which has 2.2×10⁴ holes and under 1 electrons per cm³ when fixed by the rival phases.

| Dopant | Condition | Fermi level at 600 K (eV) | Commonest native defect (cm⁻³) | Fermi level at 300 K (eV) | Free holes (cm⁻³) | Free electrons (cm⁻³) | Self-trapped carriers (cm⁻³) | The sought free carrier, middle 68% of 150 draws from the error bars |
|---|---|---|---|---|---|---|---|---|
| Sr-on-Hg substitute | fixed by the rival phases | 0.94 | Ag-on-K antisite, 1.0×10²¹ | 0.96 | 4.8×10⁴ | under 1 | under 1 | electrons, under 1 |
| Ti-on-Sb substitute | fixed by the rival phases | 0.94 | Ag-on-K antisite, 1.0×10²¹ | 0.98 | 2.3×10⁴ | under 1 | under 1 | holes, 6.6×10³ to 3.0×10⁵ |
| W-on-Sb substitute | fixed by the rival phases | 0.94 | Ag-on-K antisite, 1.0×10²¹ | 0.98 | 2.2×10⁴ | under 1 | under 1 | electrons, under 1 to 1.5×10⁰ |
| Ba-on-K substitute | fixed by the rival phases | 0.94 | Ag-on-K antisite, 1.0×10²¹ | 0.98 | 2.2×10⁴ | under 1 | under 1 | electrons, under 1 to 1.9×10⁰ |
| Sr-on-Ag substitute | fixed by the rival phases | 0.94 | Ag-on-K antisite, 1.0×10²¹ | 0.98 | 2.2×10⁴ | under 1 | under 1 | electrons, under 1 to 1.5×10⁰ |
| N-on-O substitute | fixed by the rival phases | 0.94 | Ag-on-K antisite, 1.0×10²¹ | 0.98 | 2.9×10⁴ | under 1 | under 1 | holes, 1.0×10⁴ to 6.6×10⁵ |
| H interstitial | fixed by the rival phases | 0.94 | Ag-on-K antisite, 1.0×10²¹ | 0.98 | 2.2×10⁴ | under 1 | under 1 | electrons, under 1 to 1.7×10⁰ |

### Limits

Each dopant was tried on one site, from one start for each charge, or from two spin states for a second carrier on an anion or in a d shell, and all of hydrogen's charges started from its neutral structure, with +1 also started as a proton on the one anion nearest to that. One that would rather sit elsewhere, or pair with a native defect, could compensate itself, and that wasn't tested. The error bars leave out the cell's size and the functional.

Further known sources of error: forms, sites, paths or phases that the search missed.

